# Simulated properties of Ca9Ge4Kr5O27, polymorph S66

The nominal charges in Ca9Ge4Kr5O27 are Ca +2, Ge +4, Kr +4 and O -2. A structure search gave the polymorphs and their orderings their names. “The learned potential” is the interatomic potential of that search. Our DFT code, like VASP, is a plane-wave DFT code. These logs supplement a report on the compound, whose other calculations supply the inputs that aren't derived here.

S66, an ordered state, as partly relaxed in r²SCAN+rVV10 with no U, in fractional coordinates:
P1; a 5.748, b 8.319, c 17.864, α 100.6, β 91.4, γ 91.7
Ca 0.077 0.211 0.259
Ca 0.853 0.549 0.408
Ca 0.525 0.154 0.363
Ca 0.919 0.276 0.525
Ca 0.766 0.825 0.206
Ca 0.304 0.685 0.308
Ca 0.388 0.920 0.499
Ca 0.168 0.430 0.111
Ca 0.716 0.098 0.086
Ge 0.644 0.403 0.228
Ge 0.954 0.976 0.399
Ge 0.361 0.491 0.446
Ge 0.260 0.885 0.169
Kr 0.240 0.542 0.942
Kr 0.765 0.829 0.940
Kr 0.179 0.849 0.769
Kr 0.677 0.167 0.833
Kr 0.663 0.657 0.629
O 0.160 0.409 0.672
O 0.242 0.424 0.351
O 0.714 0.037 0.457
O 0.362 0.957 0.265
O 0.856 0.334 0.160
O 0.379 0.311 0.189
O 0.644 0.041 0.626
O 0.129 0.087 0.593
O 0.746 0.333 0.309
O 0.596 0.556 0.795
O 0.505 0.884 0.113
O 0.640 0.615 0.253
O 0.799 0.523 0.792
O 0.602 0.376 0.466
O 0.118 0.498 0.503
O 0.217 0.127 0.995
O 0.405 0.224 0.021
O 0.135 0.688 0.175
O 0.017 0.207 0.010
O 0.051 0.938 0.588
O 0.201 0.347 0.727
O 0.503 0.679 0.436
O 0.060 0.783 0.402
O 0.017 0.997 0.149
O 0.863 0.009 0.310
O 0.188 0.112 0.439
O 0.698 0.190 0.632
Ca has 5 to 7 O at 2.20–2.73 Å (uncounted ones from 2.75); Ge has 4 O at 1.74–1.80 Å; O–O contacts of 1.21–1.35 Å.
By those neighbours, the Ca polyhedra share corners and edges with one another and form sheets; no two Ge share an anion; no two Kr share an anion. All the bonds between cations and anions together form isolated groups and sheets.

A calculation below may use another cell or other axes, or relax the structure again.

## Magnetism of Ca9Ge4Kr5O27, polymorph S66

These runs are our DFT code's, and start from VASP's structure. Unless another functional is named they are based on r²SCAN, with a Hubbard U where the polymorph has one.

These runs look for the magnetic ground state. They fix a Hubbard U, try several fillings of the open shells, and go on to compare spin orders where there are any to compare.

Starting structure, polymorph S66, from a relaxation in r²SCAN+rVV10 that didn't meet its tolerances
atoms  volume (Å³ an atom)
45     18.639

The state that goes on, after relaxation of the cell and atoms in r²SCAN+D4, polymorph S66
state    atoms  volume (Å³ an atom)  space group  E (eV)        gap (eV)  moments (μB)
start 1  45     19.294               P1           -64084.35093  0.343     O |m| 0.00 to 0.58

The primitive cell to which the supercells and wavevectors below refer, and its spins, polymorph S66
a =   5.7460  -0.0102  -0.0287  (Å; length 5.746)
b =  -0.2426   8.3329  -0.0911  (Å; length 8.337)
c =  -0.1449  -2.9521  18.1674  (Å; length 18.406)
element  fractional position   moment (μB)
O        0.1203 0.4025 0.6632  +0.55
O        0.6332 0.0249 0.6158  +0.50
O        0.1222 0.0764 0.5872  +0.41
O        0.5974 0.5644 0.7973  +0.57
O        0.2397 0.1375 0.0044  +0.31

The order that is called the lowest from here on, polymorph S66
uuudd in 100/010/001

Heisenberg fit, E = −Σ J s·s′ over pairs of unit spins within 11.5 Å, polymorph S66: 36 orders, rms energy 129.342 meV, rms miss of an order that is left out 15.834 meV
pair  distance (Å)  pairs a cell  J (meV)         error (meV)
O–O   2.65–2.65     1             86.194          2.493
O–O   3.40–3.53     3             0.474           1.645
O–O   3.72–3.84     3             0.751           1.165
O–O   4.59–4.59     1             2.606           2.372
O–O   5.75–5.89     6             0.166           0.463
O–O   5.98–6.18     4             -0.724          0.936
O–O   6.31–6.50     4             0.512           0.850
O–O   6.74–6.91     4             0.418           0.774
O–O   6.95–7.05     2             not determined
O–O   7.29–7.42     2             not determined
O–O   7.69–7.81     3             not determined
O–O   7.91–8.10     5             not determined
O–O   8.27–8.44     9             not determined
O–O   8.53–8.62     2             not determined
O–O   8.76–8.93     3             not determined
O–O   9.04–9.07     3             not determined
O–O   9.35–9.54     3             not determined
O–O   9.79–9.98     7             not determined
O–O   10.03–10.18   6             not determined
O–O   10.27–10.41   6             not determined
O–O   10.53–10.65   4             not determined
O–O   10.81–11.01   5             not determined
O–O   11.03–11.08   5             not determined
O–O   11.29–11.47   4             not determined
O–O   11.49–11.49   6             not determined
a spin had nearly vanished in some of the runs that this fit was given, which can distort the couplings

Classical Monte Carlo on the fitted couplings, without anisotropy, polymorph S66. Those that aren't determined keep the damped fit's own values. The order parameter m is the root of the spins' share in their strongest wavevector, and the other columns are the largest cell's. χ is from the net moment's mean square with nothing subtracted, so in a cell with a net moment it grows with the cell
T (K)  m, 480 spins  m, 1600 spins  m, 2800 spins  C (k_B a spin)  χ (μB/T a spin)  net moment / saturation  wavevector
2      0.622         0.417          0.327          1.12            0.0353           0.010                    0 0.5 0.25
8.5    0.304         0.196          0.153          0.90            0.0386           0.022                    0.071 0.5 0.25
10.5   0.266         0.169          0.127          0.71            0.0327           0.022                    0.143 0.5 0.25
13.9   0.230         0.143          0.110          0.64            0.0271           0.023                    0.071 0.5 0.5

Peaks in that Monte Carlo, polymorph S66
spins  peak of m's variance (K)  maximum of smoothed C (K)  its height (k_B a spin)
480    3.42                      5                          1.09
1600   3.25                      2 (the coldest run)        1.27
2800   6.36                      2 (the coldest run)        1.12
peak of m's variance for 8 sets of couplings drawn from the fit's errors, each cooled through half as many temperatures, 480 spins (K): 12.15, 17.3, 9.1, 14.54, 24.52, 11.6, 9.01, 14.67
their standard deviation (K): 5.08
m at the lowest temperature (2 K), from the smallest cell to the largest: 0.622, 0.417, 0.327
the largest cell's strongest wavevector at the 2 temperatures below the peak: 0 0.5 0.25 at 1; 0.071 0.5 0.75 at 1
its highest m there: 0.327, too low to establish an order with one wavevector

The lowest order after its own relaxation in r²SCAN+D4, polymorph S66
state         atoms  volume (Å³ an atom)  space group  E (eV)        gap (eV)  moments (μB)
lowest order  45     19.658               P1           -64084.39122  0.311     O |m| 0.00 to 0.57



Our DFT code, the lowest of the runs with spin–orbit coupling, polymorph S66. Fully relativistic potentials give this energy a zero of its own
Magnetization: |M| = 3.9994 μB,  M = (+0.0002, +0.0001, +3.9994) μB
E sigma→0 (E₀):  -64060.537875 eV

Our DFT code, high-frequency dielectric response in HSE06, polymorph S66
The run left the spins that it started with, so it sets no share of exact exchange, and the final method is HSE06+D4.

Our DFT code, HSE06+D4, polymorph S66: the lowest order once more, with slower mixing and whole bands filled, since none of the final hybrid runs ended in it. It is on the structure that r²SCAN+D4 relaxed, at 500 eV and on a 2×2×1 k-mesh
Crystal: 45 atoms, lattice volume = 884.620 Å³
Magnetization: 2.0000 μB (175.0000 up, 173.0000 down)
Absolute magnetization: 8.3787 μB (∫|ρ↑−ρ↓|, with the PAW one-centre terms)
E sigma→0 (E₀):  -63941.969300 eV
gap on that mesh (eV): 1.218
element  moment in r²SCAN (μB)  in HSE06 (μB)
O        +0.55                  +0.55
O        +0.50                  +0.52
O        +0.41                  +0.39
O        -0.57                  -0.56
O        -0.57                  -0.57
O        -0.31                  -0.32
O        +0.46                  +0.44
O        +0.57                  +0.57
O        +0.48                  +0.49
this energy is below that of the earlier row "HSE06+D4, lowest order", so that run had converged to an excited state, and isn't the hybrid's ground state

### Limits

An order is the lowest only among the collinear ones that were tried, and on the one state of the open shells that they started from. Any temperature is for classical spins with fitted couplings. For an open f shell that isn't half filled, those leave out the shell's large anisotropy, and the temperature is no prediction.

## Charges and bonding of Ca9Ge4Kr5O27 in polymorph S66

It is one ordered structure, in space group P1.

Bader's analysis divides space at the surfaces across which the electron density has no gradient, so that each nucleus has a basin. The basins were found in the density of all electrons, rebuilt from the projector-augmented waves, with the weights of Yu and Trinkle in critic2. The smooth valence density was then added up in them, since a grid can't resolve the cusps at the nuclei.

The cell has 45 atoms, and these vectors in Å, which fix the axes x, y and z and all fractional coordinates: a₁ = (5.7472, -0.0067, -0.0629); a₂ = (-0.2373, 8.3145, -0.1265); a₃ = (-0.2578, -3.0324, 17.6026). The density is that of r²SCAN+rVV10 in VASP at 600 eV, on a 4×3×2 mesh of k-points, and is tabulated on a grid of 90×120×256 points. No Hubbard U is added. The spins are in the lowest collinear order that was found for a cell of 45 atoms, with opposed sublattices.

```
       N       E                     dE             d eps       ncg     rms          rms(c)
DAV:   1    -0.457505096862E+03   -0.45751E+03   -0.59672E-05 12888   0.348E-02    0.796E-03
DAV:   2    -0.457505097191E+03   -0.32927E-06   -0.71275E-06  9696   0.199E-02    0.805E-03
DAV:   3    -0.457505097509E+03   -0.31746E-06   -0.33184E-06  9448   0.116E-02    0.886E-03
DAV:   4    -0.457505097715E+03   -0.20624E-06   -0.19173E-06  9400   0.105E-02    0.105E-02
DAV:   5    -0.457505097634E+03    0.80807E-07   -0.16262E-06  9408   0.167E-02
   1 F= -.45750510E+03 E0= -.45750510E+03  d E =-.137095E-22  mag=     2.0000
```

This is critic2's table, with the atoms in order of atomic number. Volumes are in bohr³, each of 0.14818 Å³. The last column has the valence electrons in each basin, and the columns cp, ncp and mult, which label the sites, aren't used. Nor are Pop and Lap, the sums of the whole density and its Laplacian, which the cusps spoil.

```
* Integrated atomic properties
# Integrable properties 1 to 4
# Id   cp   ncp   Name  Z   mult     Volume            Pop             Lap          electrons
  1    1    1      O    8   --   1.15394871E+02  8.05655776E+00  4.77647044E-01  6.03715557E+00
  2    2    2      O    8   --   1.05764410E+02  9.46557250E+00  1.40344447E-01  7.40560031E+00
  3    3    3      O    8   --   1.07048234E+02  9.36109790E+00 -1.09613726E+00  7.37858411E+00
  4    4    4      O    8   --   1.09934426E+02  9.39952070E+00 -2.51290993E-01  7.40533273E+00
  5    5    5      O    8   --   1.24409918E+02  9.62612848E+00 -3.97162752E-02  7.39441518E+00
  6    6    6      O    8   --   1.14483018E+02  9.35451544E+00  3.13536469E-02  7.37166583E+00
  7    7    7      O    8   --   1.08844431E+02  8.23508417E+00  2.68750838E-01  6.14008227E+00
  8    8    8      O    8   --   9.75866307E+01  8.29569606E+00 -6.10357094E-02  6.33265552E+00
  9    9    9      O    8   --   9.80443429E+01  9.51785318E+00 -1.31616256E-01  7.38135085E+00
  10   10   10     O    8   --   1.12016644E+02  7.97142648E+00 -4.73431111E-01  6.01198796E+00
  11   11   11     O    8   --   1.49984482E+02  9.38032072E+00  9.69279364E-02  7.35771287E+00
  12   12   12     O    8   --   1.21841145E+02  9.39781385E+00  2.61121304E-01  7.39144315E+00
  13   13   13     O    8   --   1.12329700E+02  8.01174300E+00 -8.68244616E-01  6.01186504E+00
  14   14   14     O    8   --   1.11836039E+02  9.44491874E+00  6.83514342E-02  7.37007356E+00
  15   15   15     O    8   --   1.35902563E+02  9.33899340E+00 -1.07562673E-01  7.34127517E+00
  16   16   16     O    8   --   1.01370084E+02  7.87567455E+00  1.25378271E-01  5.92056426E+00
  17   17   17     O    8   --   1.22411085E+02  8.44616517E+00  2.52430376E-01  6.46615593E+00
  18   18   18     O    8   --   1.36230745E+02  9.40370539E+00 -5.05512236E-01  7.40805486E+00
  19   19   19     O    8   --   1.16874180E+02  8.45131030E+00  6.54126123E-03  6.48727556E+00
  20   20   20     O    8   --   1.15535892E+02  8.17774131E+00 -1.85484151E+00  6.22516493E+00
  21   21   21     O    8   --   1.28230256E+02  7.98195446E+00 -1.66206043E+00  5.98322171E+00
  22   22   22     O    8   --   1.11548775E+02  9.33857724E+00  3.00464533E-01  7.38515581E+00
  23   23   23     O    8   --   1.09038943E+02  9.41047246E+00 -1.62038557E-01  7.37962946E+00
  24   24   24     O    8   --   1.16644696E+02  9.34445241E+00 -4.05002999E-01  7.37601047E+00
  25   25   25     O    8   --   1.01115052E+02  9.37003950E+00  5.53400638E-01  7.37675457E+00
  26   26   26     O    8   --   1.08881790E+02  9.36746763E+00  3.31984415E-01  7.38186640E+00
  27   27   27     O    8   --   1.17046723E+02  8.22376659E+00  4.87091067E-01  6.18778522E+00
  28   28   28     Ca   20  --   7.99431716E+01  1.80616317E+01  2.14509022E-01  8.40574547E+00
  29   29   29     Ca   20  --   8.37182309E+01  1.80152812E+01 -2.66299106E-01  8.41235978E+00
  30   30   30     Ca   20  --   7.93865150E+01  1.80197526E+01  2.94394418E-02  8.41501186E+00
  31   31   31     Ca   20  --   8.72487167E+01  1.83808499E+01 -9.44529469E-02  8.37587899E+00
  32   32   32     Ca   20  --   8.73446104E+01  1.85536986E+01 -1.24385809E-01  8.42331709E+00
  33   33   33     Ca   20  --   8.68329368E+01  1.82851881E+01 -1.07982983E-01  8.40094695E+00
  34   34   34     Ca   20  --   9.00901535E+01  1.80248639E+01  6.66056736E-02  8.37586499E+00
  35   35   35     Ca   20  --   9.82139187E+01  1.77367219E+01 -1.43007185E-01  8.39245755E+00
  36   36   36     Ca   20  --   8.73216086E+01  1.82409163E+01  1.11559505E-02  8.37470702E+00
  37   37   37     Ge   32  --   5.61945127E+01  2.83983078E+01 -2.11544338E-01  1.16137158E+01
  38   38   38     Ge   32  --   5.50311038E+01  3.20776104E+01  2.65241322E-02  1.16380837E+01
  39   39   39     Ge   32  --   5.58466183E+01  2.86590170E+01  1.22457294E-01  1.16602083E+01
  40   40   40     Ge   32  --   5.91891109E+01  2.90483871E+01  5.49002548E-01  1.16578996E+01
  41   41   41     Kr   36  --   3.27122262E+02  3.55259820E+01 -3.28513571E-01  7.98951304E+00
  42   42   42     Kr   36  --   2.89492768E+02  3.44765950E+01 -6.39655773E-02  7.98690260E+00
  43   43   43     Kr   36  --   3.25050706E+02  4.74428491E+01  4.45261283E+00  7.98994385E+00
  44   44   44     Kr   36  --   3.24136047E+02  3.80113959E+01 -2.31843560E-01  7.98887805E+00
  45   45   45     Kr   36  --   2.77554137E+02  3.52072609E+01  3.16391602E-01  7.98972456E+00
------------------------------------------------------------------------------------------------
  Sum                            5.66006620E+03  7.12414879E+02 -1.41188727E-11  3.47999998E+02
```

critic2 took 8.3 s, reading the grids included, with 16 threads (Intel(R) Xeon(R) Processor).

The basins hold 348.000 of the cell's 348 valence electrons, and fill 838.74 of its 838.74 Å³. An atom's charge is the valence count that the calculation gives it, less the electrons N in its basin. Its radius is that of a sphere of the basin's volume.

The moments are sums of VASP's spin density in soft-edged spheres round the atoms, as large as can be without overlapping (radii O 0.55 Å). They miss the spin between the spheres, so they can lie below VASP's projected moments.

| Site | Atoms | Fractional position | Valence | N | Charge (e) | Volume (Å³) | Radius (Å) | Moment in a sphere (μB) |
| --- | --- | --- | --- | --- | --- | --- | --- | --- |
| Ca1 | 1 | 0.077 0.211 0.259 | 10 | 8.406 | +1.594 | 11.85 | 1.41 | 0.00 |
| Ca2 | 1 | 0.853 0.549 0.408 | 10 | 8.412 | +1.588 | 12.41 | 1.44 | 0.00 |
| Ca3 | 1 | 0.525 0.154 0.363 | 10 | 8.415 | +1.585 | 11.76 | 1.41 | 0.00 |
| Ca4 | 1 | 0.919 0.276 0.525 | 10 | 8.376 | +1.624 | 12.93 | 1.46 | 0.00 |
| Ca5 | 1 | 0.766 0.825 0.206 | 10 | 8.423 | +1.577 | 12.94 | 1.46 | 0.00 |
| Ca6 | 1 | 0.304 0.685 0.308 | 10 | 8.401 | +1.599 | 12.87 | 1.45 | 0.00 |
| Ca7 | 1 | 0.388 0.920 0.499 | 10 | 8.376 | +1.624 | 13.35 | 1.47 | 0.00 |
| Ca8 | 1 | 0.168 0.430 0.111 | 10 | 8.393 | +1.607 | 14.55 | 1.51 | 0.00 |
| Ca9 | 1 | 0.716 0.098 0.086 | 10 | 8.375 | +1.625 | 12.94 | 1.46 | 0.00 |
| Ge1 | 1 | 0.644 0.403 0.228 | 14 | 11.614 | +2.386 | 8.33 | 1.26 | 0.00 |
| Ge2 | 1 | 0.954 0.976 0.399 | 14 | 11.638 | +2.362 | 8.15 | 1.25 | 0.00 |
| Ge3 | 1 | 0.361 0.491 0.446 | 14 | 11.660 | +2.340 | 8.28 | 1.25 | 0.00 |
| Ge4 | 1 | 0.260 0.885 0.169 | 14 | 11.658 | +2.342 | 8.77 | 1.28 | 0.00 |
| Kr1 | 1 | 0.240 0.542 0.942 | 8 | 7.989 | +0.011 | 48.47 | 2.26 | 0.00 |
| Kr2 | 1 | 0.765 0.829 0.940 | 8 | 7.987 | +0.013 | 42.90 | 2.17 | 0.00 |
| Kr3 | 1 | 0.179 0.849 0.769 | 8 | 7.990 | +0.010 | 48.17 | 2.26 | 0.00 |
| Kr4 | 1 | 0.677 0.167 0.833 | 8 | 7.989 | +0.011 | 48.03 | 2.26 | 0.00 |
| Kr5 | 1 | 0.663 0.657 0.629 | 8 | 7.990 | +0.010 | 41.13 | 2.14 | 0.00 |
| O1 | 1 | 0.160 0.409 0.672 | 6 | 6.037 | -0.037 | 17.10 | 1.60 | +0.56 |
| O2 | 1 | 0.242 0.424 0.351 | 6 | 7.406 | -1.406 | 15.67 | 1.55 | 0.00 |
| O3 | 1 | 0.715 0.037 0.457 | 6 | 7.379 | -1.379 | 15.86 | 1.56 | 0.00 |
| O4 | 1 | 0.362 0.957 0.265 | 6 | 7.405 | -1.405 | 16.29 | 1.57 | 0.00 |
| O5 | 1 | 0.856 0.334 0.160 | 6 | 7.394 | -1.394 | 18.44 | 1.64 | 0.00 |
| O6 | 1 | 0.379 0.311 0.189 | 6 | 7.372 | -1.372 | 16.96 | 1.59 | -0.01 |
| O7 | 1 | 0.644 0.041 0.626 | 6 | 6.140 | -0.140 | 16.13 | 1.57 | +0.49 |
| O8 | 1 | 0.129 0.087 0.593 | 6 | 6.333 | -0.333 | 14.46 | 1.51 | +0.37 |
| O9 | 1 | 0.746 0.333 0.309 | 6 | 7.381 | -1.381 | 14.53 | 1.51 | 0.00 |
| O10 | 1 | 0.596 0.556 0.795 | 6 | 6.012 | -0.012 | 16.60 | 1.58 | -0.58 |
| O11 | 1 | 0.505 0.884 0.113 | 6 | 7.358 | -1.358 | 22.23 | 1.74 | 0.00 |
| O12 | 1 | 0.640 0.615 0.253 | 6 | 7.391 | -1.391 | 18.05 | 1.63 | 0.00 |
| O13 | 1 | 0.799 0.523 0.792 | 6 | 6.012 | -0.012 | 16.65 | 1.58 | -0.58 |
| O14 | 1 | 0.602 0.376 0.466 | 6 | 7.370 | -1.370 | 16.57 | 1.58 | 0.00 |
| O15 | 1 | 0.118 0.498 0.503 | 6 | 7.341 | -1.341 | 20.14 | 1.69 | 0.00 |
| O16 | 1 | 0.217 0.127 0.995 | 6 | 5.921 | +0.079 | 15.02 | 1.53 | -0.27 |
| O17 | 1 | 0.405 0.224 0.021 | 6 | 6.466 | -0.466 | 18.14 | 1.63 | -0.17 |
| O18 | 1 | 0.135 0.688 0.175 | 6 | 7.408 | -1.408 | 20.19 | 1.69 | 0.00 |
| O19 | 1 | 0.017 0.207 0.010 | 6 | 6.487 | -0.487 | 17.32 | 1.61 | -0.15 |
| O20 | 1 | 0.051 0.938 0.588 | 6 | 6.225 | -0.225 | 17.12 | 1.60 | +0.43 |
| O21 | 1 | 0.201 0.347 0.727 | 6 | 5.983 | +0.017 | 19.00 | 1.66 | +0.59 |
| O22 | 1 | 0.503 0.679 0.436 | 6 | 7.385 | -1.385 | 16.53 | 1.58 | 0.00 |
| O23 | 1 | 0.060 0.783 0.402 | 6 | 7.380 | -1.380 | 16.16 | 1.57 | 0.00 |
| O24 | 1 | 0.017 0.997 0.149 | 6 | 7.376 | -1.376 | 17.29 | 1.60 | 0.00 |
| O25 | 1 | 0.863 0.009 0.310 | 6 | 7.377 | -1.377 | 14.98 | 1.53 | 0.00 |
| O26 | 1 | 0.188 0.112 0.439 | 6 | 7.382 | -1.382 | 16.13 | 1.57 | +0.01 |
| O27 | 1 | 0.698 0.190 0.632 | 6 | 6.188 | -0.188 | 17.34 | 1.61 | +0.46 |

For an error bar the charges were found again in r²SCAN with lighter settings: 500 eV, a 2×1×1 mesh, a grid of 72×100×216 points and no rVV10.

```
* Integrated atomic properties
# Integrable properties 1 to 4
# Id   cp   ncp   Name  Z   mult     Volume            Pop             Lap          electrons
  1    1    1      O    8   --   1.15360869E+02  8.00742294E+00 -1.24995383E-01  6.03600209E+00
  2    2    2      O    8   --   1.05662648E+02  9.34290845E+00  5.31776754E-01  7.40433007E+00
  3    3    3      O    8   --   1.06764889E+02  9.30619524E+00  3.27081349E-01  7.37760864E+00
  4    4    4      O    8   --   1.09853336E+02  9.46332557E+00  2.93860890E-01  7.40385689E+00
  5    5    5      O    8   --   1.23394638E+02  9.29152874E+00 -1.67231670E-01  7.39311278E+00
  6    6    6      O    8   --   1.14167503E+02  9.36542394E+00  3.36576375E-01  7.37027999E+00
  7    7    7      O    8   --   1.07751184E+02  8.14868777E+00 -1.21739784E+00  6.11103155E+00
  8    8    8      O    8   --   9.83730384E+01  8.34844032E+00  1.23360778E-01  6.35754175E+00
  9    9    9      O    8   --   9.78734845E+01  9.32036912E+00 -3.68373902E-01  7.38007396E+00
  10   10   10     O    8   --   1.11920350E+02  8.00401178E+00 -3.23964757E-02  6.01425028E+00
  11   11   11     O    8   --   1.50386755E+02  9.25457411E+00 -7.26414205E-01  7.35673201E+00
  12   12   12     O    8   --   1.21217321E+02  9.34756692E+00  4.69000693E-01  7.38946103E+00
  13   13   13     O    8   --   1.12177246E+02  7.97609311E+00 -6.25521996E-02  6.01267313E+00
  14   14   14     O    8   --   1.11649707E+02  9.27204690E+00  2.09865907E-01  7.37032394E+00
  15   15   15     O    8   --   1.35538601E+02  9.27692226E+00  5.84907456E-02  7.33929336E+00
  16   16   16     O    8   --   1.01084029E+02  7.90130558E+00  2.39003048E-02  5.91903506E+00
  17   17   17     O    8   --   1.22133185E+02  8.39228797E+00  2.11268185E-01  6.46530976E+00
  18   18   18     O    8   --   1.35630798E+02  9.49213272E+00 -2.87646918E-01  7.40587729E+00
  19   19   19     O    8   --   1.16694743E+02  8.45927196E+00  4.56197068E-01  6.48744431E+00
  20   20   20     O    8   --   1.16619654E+02  8.29489005E+00  1.31035017E+00  6.25157947E+00
  21   21   21     O    8   --   1.27885705E+02  7.93285500E+00 -5.18868388E-01  5.98028913E+00
  22   22   22     O    8   --   1.11493320E+02  9.43884146E+00 -5.85686011E-01  7.38438814E+00
  23   23   23     O    8   --   1.08801946E+02  9.34335961E+00 -5.04309884E-02  7.37782106E+00
  24   24   24     O    8   --   1.16495146E+02  9.37102015E+00 -8.85959404E-01  7.37537637E+00
  25   25   25     O    8   --   1.01037207E+02  9.60046176E+00  2.28467233E-02  7.37529504E+00
  26   26   26     O    8   --   1.08605002E+02  9.33039707E+00 -4.40416604E-01  7.38064079E+00
  27   27   27     O    8   --   1.16188735E+02  8.13979493E+00  5.32525254E-01  6.16217737E+00
  28   28   28     Ca   20  --   8.01708337E+01  1.82252511E+01  8.05933715E-02  8.40639937E+00
  29   29   29     Ca   20  --   8.37195660E+01  1.81295343E+01  1.30487239E-01  8.41135754E+00
  30   30   30     Ca   20  --   7.96015823E+01  1.73576913E+01 -6.23174761E-02  8.41540405E+00
  31   31   31     Ca   20  --   8.75574306E+01  1.75450459E+01 -2.18931263E-02  8.37717211E+00
  32   32   32     Ca   20  --   8.71119499E+01  1.74303250E+01  7.51950419E-02  8.42306770E+00
  33   33   33     Ca   20  --   8.72722218E+01  1.73930488E+01 -2.91956824E-01  8.40226831E+00
  34   34   34     Ca   20  --   9.02239513E+01  2.25164340E+01  4.93700432E-01  8.37714081E+00
  35   35   35     Ca   20  --   9.89629740E+01  2.74899706E+01  4.35594852E+00  8.39279045E+00
  36   36   36     Ca   20  --   8.75630746E+01  1.73263343E+01 -1.05046151E+00  8.37549236E+00
  37   37   37     Ge   32  --   5.62437941E+01  2.82596616E+01 -1.71619678E-01  1.16199685E+01
  38   38   38     Ge   32  --   5.51615316E+01  2.80660995E+01  4.08740402E-03  1.16432571E+01
  39   39   39     Ge   32  --   5.57209891E+01  2.96264312E+01  1.11526305E-01  1.16637788E+01
  40   40   40     Ge   32  --   5.90085464E+01  2.80377510E+01 -8.86751449E-02  1.16624560E+01
  41   41   41     Kr   36  --   3.29227951E+02  3.44641858E+01 -4.69315296E+00  7.99019220E+00
  42   42   42     Kr   36  --   2.89194881E+02  7.09128939E+01  1.86723642E+00  7.98688508E+00
  43   43   43     Kr   36  --   3.25697353E+02  4.38684863E+01 -1.49219757E+00  7.99119020E+00
  44   44   44     Kr   36  --   3.24827585E+02  3.59803426E+01  8.15038180E-01  7.99029747E+00
  45   45   45     Kr   36  --   2.77845808E+02  3.47909902E+01  5.00802538E-01  7.98899451E+00
  46    --   --    ??   --  --   1.93137848E-01  7.45832319E-05 -1.07237294E-03  7.32928684E-05
------------------------------------------------------------------------------------------------
  Sum                            5.66006620E+03  7.46842687E+02  3.34903958E-12  3.47999991E+02
```

critic2 took 4.0 s, reading the grids included, with 16 threads (Intel(R) Xeon(R) Processor).

Then they were found with those settings in the hybrid HSE06.

```
       N       E                     dE             d eps       ncg     rms          rms(c)
DAV:   1    -0.356681164799E+03   -0.35668E+03   -0.51854E+00  2528   0.212E+01    0.544E+00
DAV:   2    -0.356796289840E+03   -0.11513E+00   -0.82203E-01  2392   0.408E+00    0.271E+00
DAV:   3    -0.356791992025E+03    0.42978E-02   -0.96725E-02  2568   0.150E+00    0.205E+00
DAV:   4    -0.356778905499E+03    0.13087E-01   -0.34697E-02  2032   0.720E-01    0.143E+00
DAV:   5    -0.356776279753E+03    0.26257E-02   -0.28482E-02  1584   0.403E-01    0.104E+00
DAV:   6    -0.356778675082E+03   -0.23953E-02   -0.24072E-02  1264   0.276E-01    0.855E-01
DAV:   7    -0.356780171139E+03   -0.14961E-02   -0.16703E-02  1344   0.320E-01    0.723E-01
DAV:   8    -0.356779249989E+03    0.92115E-03   -0.10685E-02  1520   0.355E-01    0.552E-01
DAV:   9    -0.356777884841E+03    0.13651E-02   -0.60962E-03  1472   0.302E-01    0.349E-01
DAV:  10    -0.356777649847E+03    0.23499E-03   -0.45889E-03  1328   0.205E-01    0.226E-01
DAV:  11    -0.356778205364E+03   -0.55552E-03   -0.38754E-03   872   0.143E-01    0.212E-01
DAV:  12    -0.356778511589E+03   -0.30622E-03   -0.25693E-03   952   0.146E-01    0.214E-01
DAV:  13    -0.356778250909E+03    0.26068E-03   -0.15512E-03  1216   0.154E-01    0.159E-01
DAV:  14    -0.356777978863E+03    0.27205E-03   -0.11228E-03  1192   0.128E-01
   1 F= -.35677798E+03 E0= -.35677798E+03  d E =-.155413E-31  mag=     6.0000
```

```
* Integrated atomic properties
# Integrable properties 1 to 4
# Id   cp   ncp   Name  Z   mult     Volume            Pop             Lap          electrons
  1    1    1      O    8   --   1.15529452E+02  8.00418629E+00 -1.06737664E-01  6.03395956E+00
  2    2    2      O    8   --   1.06023337E+02  9.36044280E+00  5.49834925E-01  7.42057345E+00
  3    3    3      O    8   --   1.07089268E+02  9.32483386E+00  2.95258225E-01  7.39558069E+00
  4    4    4      O    8   --   1.10232223E+02  9.47969660E+00  3.04857412E-01  7.41921618E+00
  5    5    5      O    8   --   1.23785143E+02  9.30941288E+00 -1.82155412E-01  7.41045962E+00
  6    6    6      O    8   --   1.14604536E+02  9.38550893E+00  2.80208273E-01  7.38950904E+00
  7    7    7      O    8   --   1.06577137E+02  8.10990812E+00 -1.15880419E+00  6.07620947E+00
  8    8    8      O    8   --   9.94377594E+01  8.38757253E+00  4.75252636E-02  6.39465288E+00
  9    9    9      O    8   --   9.81820636E+01  9.33702976E+00 -3.74905900E-01  7.39557217E+00
  10   10   10     O    8   --   1.11912517E+02  8.00332883E+00 -2.04698960E-02  6.01310426E+00
  11   11   11     O    8   --   1.50865238E+02  9.27285783E+00 -5.80855866E-01  7.37475657E+00
  12   12   12     O    8   --   1.21519096E+02  9.36361654E+00  4.82643562E-01  7.40450210E+00
  13   13   13     O    8   --   1.12175349E+02  7.97578822E+00  7.10054008E-02  6.01188774E+00
  14   14   14     O    8   --   1.12007632E+02  9.29076269E+00  1.76030701E-01  7.38812703E+00
  15   15   15     O    8   --   1.35708649E+02  9.29633560E+00  5.82059003E-02  7.35765861E+00
  16   16   16     O    8   --   1.01289287E+02  7.90315093E+00  3.49335293E-02  5.92161965E+00
  17   17   17     O    8   --   1.22101925E+02  8.38944667E+00  1.96451127E-01  6.46328705E+00
  18   18   18     O    8   --   1.35726002E+02  9.50705354E+00 -2.37172489E-01  7.42034696E+00
  19   19   19     O    8   --   1.16756988E+02  8.46062994E+00  2.46105048E-01  6.48927977E+00
  20   20   20     O    8   --   1.17914721E+02  8.32663256E+00  1.36160644E+00  6.28219100E+00
  21   21   21     O    8   --   1.28066369E+02  7.93151606E+00 -7.22217483E-01  5.98002270E+00
  22   22   22     O    8   --   1.11805465E+02  9.45587883E+00 -6.43469897E-01  7.40049718E+00
  23   23   23     O    8   --   1.09040341E+02  9.35990045E+00 -2.03185247E-02  7.39333670E+00
  24   24   24     O    8   --   1.16745265E+02  9.38829276E+00 -7.11937088E-01  7.39204543E+00
  25   25   25     O    8   --   1.01382083E+02  9.61787929E+00  5.87372834E-03  7.39181927E+00
  26   26   26     O    8   --   1.08975592E+02  9.34999123E+00 -4.51742513E-01  7.39911889E+00
  27   27   27     O    8   --   1.15372385E+02  8.10824663E+00  4.87626836E-01  6.13447470E+00
  28   28   28     Ca   20  --   7.98558429E+01  1.82082277E+01  5.20091654E-02  8.38910072E+00
  29   29   29     Ca   20  --   8.33801137E+01  1.81123643E+01  1.35129099E-01  8.39389344E+00
  30   30   30     Ca   20  --   7.92867076E+01  1.73401980E+01 -5.56420751E-02  8.39775697E+00
  31   31   31     Ca   20  --   8.72487301E+01  1.75279776E+01  1.01947975E-03  8.36052113E+00
  32   32   32     Ca   20  --   8.66623366E+01  1.74127196E+01  4.89736995E-02  8.40543636E+00
  33   33   33     Ca   20  --   8.70640339E+01  1.73766011E+01 -2.82601265E-01  8.38561558E+00
  34   34   34     Ca   20  --   8.98509899E+01  2.24989046E+01  3.93846801E-01  8.35952660E+00
  35   35   35     Ca   20  --   9.86537846E+01  2.74732265E+01  4.06995642E+00  8.37581313E+00
  36   36   36     Ca   20  --   8.72269104E+01  1.73090832E+01 -1.03980717E+00  8.35871806E+00
  37   37   37     Ge   32  --   5.52164348E+01  2.82313234E+01 -1.75999457E-01  1.15912750E+01
  38   38   38     Ge   32  --   5.42091629E+01  2.80356359E+01 -1.75905028E-02  1.16124632E+01
  39   39   39     Ge   32  --   5.47427769E+01  2.95947471E+01  9.80381796E-02  1.16317318E+01
  40   40   40     Ge   32  --   5.78502139E+01  2.80062028E+01 -7.93790309E-02  1.16307425E+01
  41   41   41     Kr   36  --   3.29851907E+02  3.44640481E+01 -4.50626751E+00  7.99175310E+00
  42   42   42     Kr   36  --   2.89463685E+02  7.09121082E+01  1.62503547E+00  7.98739975E+00
  43   43   43     Kr   36  --   3.25652492E+02  4.38691868E+01 -1.08346998E+00  7.99250937E+00
  44   44   44     Kr   36  --   3.24777945E+02  3.59803416E+01  1.01229034E+00  7.99202714E+00
  45   45   45     Kr   36  --   2.78026061E+02  3.47909066E+01  4.16260593E-01  7.98982508E+00
  46    --   --    ??   --  --   2.20249078E-01  7.18049030E-05  8.18276709E-04  7.35189420E-05
------------------------------------------------------------------------------------------------
  Sum                            5.66006620E+03  7.46843775E+02  6.68459873E-12  3.47999991E+02
```

The error bar is the root of the sum of the squares of the two changes in each element's mean. It covers the settings and the choice between these two functionals, and not the choice of how to divide space.

| Element | First run (e) | Lighter settings (e) | HSE06 (e) | ± |
| --- | --- | --- | --- | --- |
| Ca | +1.603 | +1.602 | +1.619 | 0.017 |
| Ge | +2.358 | +2.353 | +2.383 | 0.031 |
| Kr | +0.011 | +0.010 | +0.009 | 0.001 |
| O | -0.886 | -0.885 | -0.895 | 0.010 |

Hirshfeld's rule divides space otherwise. It shares the density at each point among the atoms in proportion to their free, neutral densities, and usually gives smaller charges. Here it was applied to the smooth valence density of the first run.

```
* Integrated atomic properties
# Integrable properties 1 to 4
# Id   cp   ncp   Name  Z   mult     Volume            Pop             Lap          electrons
  1    1    1      O    8   --   1.02949348E+02  7.97585232E+00 -3.57619447E-01  5.95659978E+00
  2    2    2      O    8   --   5.72377909E+01  8.39703630E+00 -2.70156029E+00  6.35147516E+00
  3    3    3      O    8   --   5.85315594E+01  8.34868391E+00 -2.52059470E+00  6.38153251E+00
  4    4    4      O    8   --   5.82708896E+01  8.32792646E+00 -2.67430735E+00  6.34872979E+00
  5    5    5      O    8   --   5.88970982E+01  8.60331769E+00 -2.58077189E+00  6.38673758E+00
  6    6    6      O    8   --   5.99098945E+01  8.33461700E+00 -2.50088194E+00  6.36802230E+00
  7    7    7      O    8   --   9.42222793E+01  8.10819405E+00 -5.59525992E-01  6.01354309E+00
  8    8    8      O    8   --   7.77850724E+01  8.04343753E+00 -9.34145173E-01  6.08107019E+00
  9    9    9      O    8   --   5.44422410E+01  8.48392333E+00 -2.60832611E+00  6.36422317E+00
  10   10   10     O    8   --   1.12667963E+02  7.96895131E+00 -5.48232907E-02  6.00942015E+00
  11   11   11     O    8   --   7.28093394E+01  8.43220482E+00 -2.27234940E+00  6.42600335E+00
  12   12   12     O    8   --   5.95426202E+01  8.36709686E+00 -2.51322251E+00  6.37747887E+00
  13   13   13     O    8   --   1.12492536E+02  8.00775714E+00 -6.42202191E-02  6.00780156E+00
  14   14   14     O    8   --   6.05037674E+01  8.44311477E+00 -2.51562463E+00  6.38376280E+00
  15   15   15     O    8   --   7.18875185E+01  8.39846463E+00 -2.26489373E+00  6.41724915E+00
  16   16   16     O    8   --   9.30004259E+01  7.83355228E+00 -2.46862452E-01  5.87870219E+00
  17   17   17     O    8   --   8.32872810E+01  8.13369329E+00 -1.12349085E+00  6.15438529E+00
  18   18   18     O    8   --   6.29634842E+01  8.36935194E+00 -2.55641506E+00  6.38819194E+00
  19   19   19     O    8   --   8.27569059E+01  8.13504092E+00 -1.12889606E+00  6.17172297E+00
  20   20   20     O    8   --   9.02205924E+01  8.00498919E+00 -6.84345843E-01  6.05289948E+00
  21   21   21     O    8   --   1.27345046E+02  7.97889312E+00 -4.49342123E-02  5.98019494E+00
  22   22   22     O    8   --   5.97173989E+01  8.32886385E+00 -2.52621446E+00  6.39007058E+00
  23   23   23     O    8   --   5.77708264E+01  8.38108004E+00 -2.54576014E+00  6.36725908E+00
  24   24   24     O    8   --   6.11081126E+01  8.33309039E+00 -2.51295745E+00  6.38031695E+00
  25   25   25     O    8   --   5.54873249E+01  8.33560141E+00 -2.57840602E+00  6.35918806E+00
  26   26   26     O    8   --   5.89294110E+01  8.33223832E+00 -2.57183499E+00  6.36200221E+00
  27   27   27     O    8   --   9.57568249E+01  8.06410051E+00 -6.19588436E-01  6.02850562E+00
  28   28   28     Ca   20  --   1.48528680E+02  1.92970721E+01  3.72131325E+00  9.64674501E+00
  29   29   29     Ca   20  --   1.66898952E+02  1.92464572E+01  3.71319573E+00  9.65007397E+00
  30   30   30     Ca   20  --   1.47937258E+02  1.92563104E+01  3.72616893E+00  9.65755546E+00
  31   31   31     Ca   20  --   2.07620276E+02  1.96512414E+01  4.20376676E+00  9.64751891E+00
  32   32   32     Ca   20  --   1.88780069E+02  1.97538546E+01  3.53313912E+00  9.62995995E+00
  33   33   33     Ca   20  --   1.59560521E+02  1.94733527E+01  3.49593614E+00  9.59517918E+00
  34   34   34     Ca   20  --   2.09138153E+02  1.92671622E+01  4.03979476E+00  9.61948224E+00
  35   35   35     Ca   20  --   2.53348274E+02  1.89281372E+01  3.68467512E+00  9.58292230E+00
  36   36   36     Ca   20  --   2.28318511E+02  1.95080765E+01  4.02193601E+00  9.63988408E+00
  37   37   37     Ge   32  --   1.21102551E+02  3.01961427E+01  3.30452371E+00  1.33369278E+01
  38   38   38     Ge   32  --   1.15677219E+02  3.38670118E+01  3.24132659E+00  1.33519328E+01
  39   39   39     Ge   32  --   1.24517333E+02  3.04571567E+01  3.44820260E+00  1.33860968E+01
  40   40   40     Ge   32  --   1.36377723E+02  3.08454540E+01  3.38707614E+00  1.33833138E+01
  41   41   41     Kr   36  --   2.83808227E+02  3.54007820E+01 -3.44531368E-01  7.86636956E+00
  42   42   42     Kr   36  --   2.59266149E+02  3.43355573E+01 -3.93617944E-01  7.84905257E+00
  43   43   43     Kr   36  --   3.14578028E+02  4.74271702E+01 -2.14799477E-02  7.97436881E+00
  44   44   44     Kr   36  --   3.11392301E+02  3.79887760E+01 -3.32720158E-02  7.96648394E+00
  45   45   45     Kr   36  --   2.42722427E+02  3.50440904E+01 -4.65580932E-01  7.82904262E+00
------------------------------------------------------------------------------------------------
  Sum                            5.66006620E+03  7.12414879E+02  5.01915176E-12  3.47999998E+02
```

critic2 took 18.6 s, reading the grids included, with 16 threads (Intel(R) Xeon(R) Processor).

| Element | Valence | Mean N | Hirshfeld charge (e) | Bader charge (e) |
| --- | --- | --- | --- | --- |
| Ca | 10 | 9.630 | +0.370 | +1.603 |
| Ge | 14 | 13.365 | +0.635 | +2.358 |
| Kr | 8 | 7.897 | +0.103 | +0.011 |
| O | 6 | 6.237 | -0.237 | -0.886 |

The nominal charges are oxidation states that were assumed with the composition, and not calculated, so they need not be this structure's. Against them the mean Bader charges are Ca +1.60 for +2 (80%), Ge +2.36 for +4 (59%), Kr +0.01 for +4 (0%) and O -0.89 for -2 (44%).

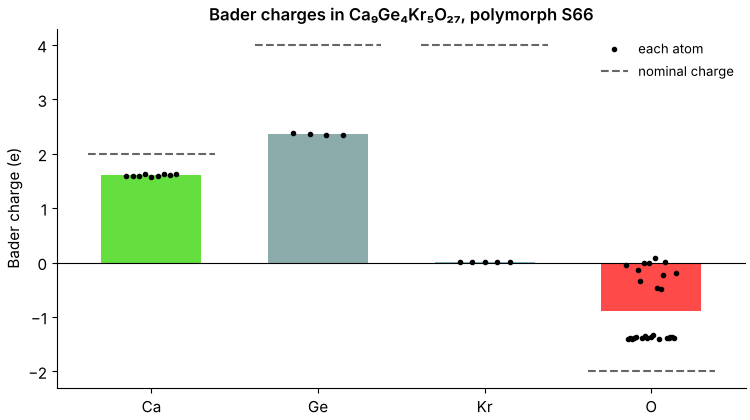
The Bader charge of each atom (dots) and each element's mean (bars), with the assumed nominal charges (dashed).

Neighbours are pairs with no third atom in the sphere that they span, and within 1.2 times either atom's nearest distance, with each distance scaled by the two covalent radii. A contact with under a fifth of the density of the densest one between the same elements is left out, as is one whose line dips twice. Along each pair's straight line the density of all electrons was interpolated, and its least value found. That lies close to the bond critical point of an unbent bond. It is low where closed shells touch, and higher where electrons are shared. Its place divides the distance into two radii.

| Pair | Distance (Å) | In the cell | Least density (e/Å³) | First radius (Å) | Second radius (Å) |
| --- | --- | --- | --- | --- | --- |
| O10–O13 | 1.209 | 1 | 3.726 | 0.60 | 0.60 |
| O1–O21 | 1.210 | 1 | 3.717 | 0.60 | 0.60 |
| O27–O7 | 1.248 | 1 | 3.338 | 0.62 | 0.62 |
| O20–O8 | 1.288 | 1 | 2.986 | 0.64 | 0.64 |
| O16–O17 | 1.347 | 1 | 2.550 | 0.70 | 0.65 |
| O16–O19 | 1.353 | 1 | 2.509 | 0.70 | 0.65 |
| Ge2–O23 | 1.739 | 1 | 1.113 | 0.83 | 0.90 |
| Ge1–O12 | 1.742 | 1 | 1.103 | 0.84 | 0.91 |
| Ge3–O15 | 1.742 | 1 | 1.113 | 0.84 | 0.91 |
| Ge1–O9 | 1.743 | 1 | 1.105 | 0.84 | 0.91 |
| Ge2–O25 | 1.743 | 1 | 1.104 | 0.84 | 0.91 |
| Ge4–O11 | 1.744 | 1 | 1.106 | 0.84 | 0.91 |
| Ge1–O6 | 1.751 | 1 | 1.088 | 0.84 | 0.91 |
| Ge4–O24 | 1.766 | 1 | 1.050 | 0.85 | 0.92 |
| Ge3–O14 | 1.769 | 1 | 1.043 | 0.85 | 0.92 |
| Ge2–O3 | 1.771 | 1 | 1.039 | 0.85 | 0.92 |
| Ge2–O26 | 1.772 | 1 | 1.044 | 0.85 | 0.92 |
| Ge1–O5 | 1.774 | 1 | 1.027 | 0.85 | 0.92 |
| Ge4–O4 | 1.783 | 1 | 1.014 | 0.86 | 0.93 |
| Ge3–O22 | 1.787 | 1 | 1.007 | 0.86 | 0.93 |
| Ge4–O18 | 1.790 | 1 | 0.997 | 0.86 | 0.93 |
| Ge3–O2 | 1.797 | 1 | 0.984 | 0.86 | 0.93 |
| Ca5–O12 | 2.196 | 1 | 0.377 | 1.12 | 1.08 |
| Ca8–O6 | 2.208 | 1 | 0.380 | 1.10 | 1.10 |
| Ca8–O5 | 2.211 | 1 | 0.367 | 1.11 | 1.11 |
| Ca5–O25 | 2.226 | 1 | 0.355 | 1.11 | 1.11 |
| Ca6–O12 | 2.231 | 1 | 0.363 | 1.12 | 1.12 |
| Ca7–O22 | 2.235 | 1 | 0.356 | 1.12 | 1.12 |
| Ca4–O15 | 2.246 | 1 | 0.345 | 1.12 | 1.12 |
| Ca8–O18 | 2.262 | 1 | 0.327 | 1.13 | 1.13 |
| Ca9–O11 | 2.262 | 1 | 0.328 | 1.13 | 1.13 |
| Ca6–O23 | 2.266 | 1 | 0.331 | 1.13 | 1.13 |
| Ca9–O5 | 2.271 | 1 | 0.330 | 1.14 | 1.14 |
| Ca2–O23 | 2.272 | 1 | 0.317 | 1.14 | 1.14 |
| Ca3–O9 | 2.292 | 1 | 0.304 | 1.15 | 1.15 |
| Ca7–O3 | 2.292 | 1 | 0.300 | 1.15 | 1.15 |
| Ca1–O9 | 2.304 | 1 | 0.305 | 1.15 | 1.15 |
| Ca9–O24 | 2.305 | 1 | 0.281 | 1.15 | 1.15 |
| Ca4–O14 | 2.331 | 1 | 0.263 | 1.17 | 1.17 |
| Ca5–O11 | 2.331 | 1 | 0.291 | 1.17 | 1.17 |
| Ca2–O9 | 2.332 | 1 | 0.279 | 1.17 | 1.17 |
| Ca3–O4 | 2.333 | 1 | 0.266 | 1.17 | 1.17 |
| Ca2–O22 | 2.335 | 1 | 0.286 | 1.17 | 1.17 |
| Ca1–O2 | 2.341 | 1 | 0.265 | 1.17 | 1.17 |
| Ca3–O3 | 2.348 | 1 | 0.278 | 1.17 | 1.17 |
| Ca2–O15 | 2.357 | 1 | 0.275 | 1.18 | 1.18 |
| Ca3–O14 | 2.364 | 1 | 0.267 | 1.18 | 1.18 |
| Ca5–O24 | 2.371 | 1 | 0.268 | 1.19 | 1.19 |
| Ca1–O25 | 2.380 | 1 | 0.248 | 1.19 | 1.19 |
| Ca4–O3 | 2.385 | 1 | 0.255 | 1.19 | 1.19 |
| Ca1–O6 | 2.391 | 1 | 0.238 | 1.20 | 1.20 |
| Ca7–O26 | 2.392 | 1 | 0.254 | 1.20 | 1.20 |
| Ca2–O14 | 2.395 | 1 | 0.254 | 1.20 | 1.20 |
| Ca1–O24 | 2.415 | 1 | 0.236 | 1.21 | 1.21 |
| Ca3–O26 | 2.440 | 1 | 0.215 | 1.22 | 1.22 |
| Ca3–O25 | 2.442 | 1 | 0.220 | 1.22 | 1.22 |
| Ca8–O19 | 2.453 | 1 | 0.211 | 1.23 | 1.23 |
| Ca6–O2 | 2.459 | 1 | 0.217 | 1.20 | 1.25 |
| Ca5–O18 | 2.463 | 1 | 0.212 | 1.21 | 1.26 |
| Ca4–O26 | 2.466 | 1 | 0.211 | 1.21 | 1.26 |
| Ca9–O19 | 2.468 | 1 | 0.188 | 1.23 | 1.23 |
| Ca9–O17 | 2.468 | 1 | 0.192 | 1.23 | 1.23 |
| Ca4–O8 | 2.484 | 1 | 0.175 | 1.24 | 1.24 |
| Ca7–O8 | 2.523 | 1 | 0.163 | 1.26 | 1.26 |
| Ca1–O5 | 2.530 | 1 | 0.179 | 1.24 | 1.29 |
| Ca4–O27 | 2.530 | 1 | 0.153 | 1.26 | 1.26 |
| Ca7–O20 | 2.531 | 1 | 0.161 | 1.27 | 1.27 |
| Ca6–O18 | 2.539 | 1 | 0.177 | 1.24 | 1.29 |
| Ca6–O4 | 2.541 | 1 | 0.179 | 1.25 | 1.30 |
| Ca6–O22 | 2.547 | 1 | 0.175 | 1.25 | 1.30 |
| Ca8–O17 | 2.570 | 1 | 0.156 | 1.26 | 1.31 |
| Ca7–O23 | 2.618 | 1 | 0.146 | 1.28 | 1.34 |
| Ca2–O2 | 2.639 | 1 | 0.146 | 1.29 | 1.35 |
| Ca7–O7 | 2.682 | 1 | 0.100 | 1.34 | 1.34 |
| Ca1–O4 | 2.727 | 1 | 0.121 | 1.34 | 1.39 |
| Ca5–O4 | 2.747 | 1 | 0.116 | 1.35 | 1.40 |
| Ca1–Ca3 | 3.238 | 1 | 0.037 | 1.62 | 1.62 |
| Ca9–Kr2 | 3.127 | 1 | 0.077 | 1.41 | 1.72 |
| Ca8–Kr1 | 3.353 | 1 | 0.048 | 1.51 | 1.84 |
| Ca4–Kr5 | 3.733 | 1 | 0.022 | 1.64 | 2.09 |
| Ca7–Kr5 | 3.821 | 1 | 0.018 | 1.68 | 2.14 |
| Ca2–Kr5 | 4.074 | 1 | 0.018 | 1.87 | 2.20 |
| Kr4–O13 | 3.241 | 1 | 0.050 | 1.78 | 1.46 |
| Kr3–O20 | 3.510 | 1 | 0.029 | 1.93 | 1.58 |
| Kr3–O13 | 3.520 | 1 | 0.028 | 1.94 | 1.58 |
| Kr3–O10 | 3.549 | 1 | 0.024 | 1.95 | 1.60 |
| Kr2–Kr4 | 3.717 | 1 | 0.039 | 1.86 | 1.86 |
| Kr3–Kr4 | 3.844 | 1 | 0.031 | 1.92 | 1.92 |
| Kr3–Kr5 | 3.937 | 1 | 0.025 | 1.97 | 1.97 |
| Kr2–Kr3 | 3.941 | 1 | 0.025 | 1.97 | 1.97 |
| Kr3–Kr5 | 3.959 | 1 | 0.025 | 1.98 | 1.98 |
| Kr3–Kr4 | 4.016 | 1 | 0.022 | 2.01 | 2.01 |
| Kr1–Kr4 | 4.275 | 1 | 0.013 | 2.14 | 2.14 |
| Kr1–Kr3 | 4.367 | 1 | 0.011 | 2.18 | 2.18 |
| Kr2–Kr3 | 4.511 | 1 | 0.009 | 2.26 | 2.26 |

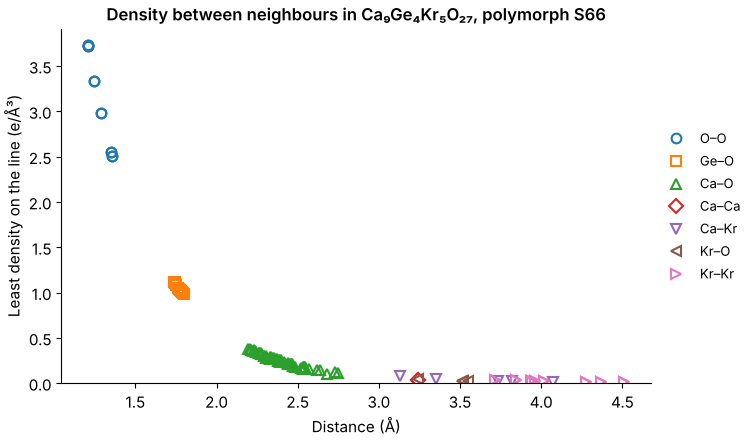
The least electron density on the straight line between each pair of neighbours, against their distance.

This is the density in e/Å³ along the densest contact of each pair of elements, against the share of the way from the first atom to the second.

| Share | O–O, 1.21 Å | Ge–O, 1.74 Å | Ca–O, 2.21 Å | Ca–Ca, 3.24 Å | Ca–Kr, 3.13 Å | Kr–O, 3.24 Å | Kr–Kr, 3.72 Å |
| --- | --- | --- | --- | --- | --- | --- | --- |
| 0.15 | 15.3 | 64.5 | 8.33 | 4.88 | 5.17 | 5.55 | 3.25 |
| 0.20 | 7.16 | 31 | 5.38 | 2.52 | 2.84 | 2.15 | 1.56 |
| 0.25 | 5.6 | 13 | 3.77 | 1.05 | 1.25 | 1.26 | 0.83 |
| 0.30 | 4.91 | 5.46 | 2.27 | 0.405 | 0.502 | 0.717 | 0.406 |
| 0.35 | 4.4 | 2.56 | 1.26 | 0.159 | 0.205 | 0.381 | 0.193 |
| 0.40 | 4.03 | 1.49 | 0.711 | 0.0723 | 0.101 | 0.2 | 0.0925 |
| 0.45 | 3.8 | 1.15 | 0.454 | 0.0435 | 0.0771 | 0.107 | 0.0501 |
| 0.50 | 3.73 | 1.13 | 0.38 | 0.0371 | 0.0967 | 0.063 | 0.0392 |
| 0.55 | 3.8 | 1.29 | 0.432 | 0.0442 | 0.155 | 0.0501 | 0.0517 |
| 0.60 | 4.03 | 1.62 | 0.601 | 0.0738 | 0.269 | 0.0641 | 0.0958 |
| 0.65 | 4.4 | 2.12 | 0.93 | 0.162 | 0.479 | 0.12 | 0.198 |
| 0.70 | 4.91 | 2.87 | 1.51 | 0.411 | 0.84 | 0.261 | 0.413 |
| 0.75 | 5.58 | 3.9 | 2.47 | 1.06 | 1.41 | 0.597 | 0.837 |
| 0.80 | 7.21 | 5.18 | 3.98 | 2.54 | 2.35 | 1.4 | 1.57 |
| 0.85 | 15.1 | 6.99 | 6.03 | 4.9 | 6.53 | 3.14 | 3.25 |

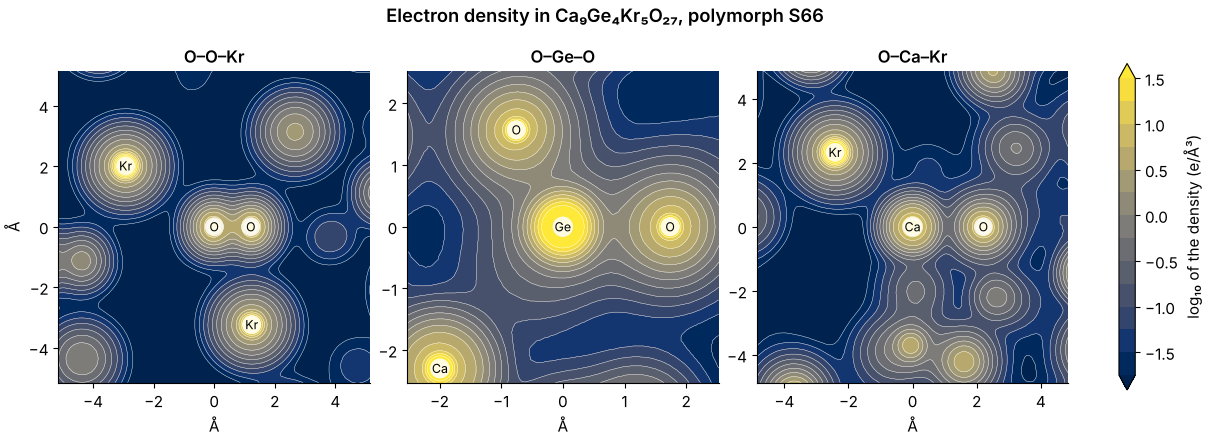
The density of all electrons in planes through O–O–Kr, O–Ge–O and O–Ca–Kr, with contours a quarter of a decade apart. Atoms within 0.35 Å of a plane are labelled.

The electron localisation function, ELF, is near 1 where electrons pair, 0.5 in a uniform gas, and near 0 between closed shells. It was found from the smooth valence orbitals, as the mean of the two spins', on a grid of 36×50×108 points, so it is only qualitative near a nucleus, and means nothing inside the cores. These are its values along the same lines.

| Share | O–O | Ge–O | Ca–O | Ca–Ca | Ca–Kr | Kr–O | Kr–Kr |
| --- | --- | --- | --- | --- | --- | --- | --- |
| 0.25 | 0.47 | 0.03 | 0.85 | 0.81 | 0.84 | 0.89 | 0.88 |
| 0.30 | 0.59 | 0.08 | 0.83 | 0.58 | 0.68 | 0.87 | 0.83 |
| 0.35 | 0.69 | 0.16 | 0.70 | 0.20 | 0.26 | 0.82 | 0.69 |
| 0.40 | 0.76 | 0.25 | 0.40 | 0.04 | 0.04 | 0.69 | 0.34 |
| 0.45 | 0.80 | 0.35 | 0.15 | 0.01 | 0.03 | 0.35 | 0.05 |
| 0.50 | 0.82 | 0.47 | 0.11 | 0.01 | 0.13 | 0.05 | 0.02 |
| 0.55 | 0.80 | 0.63 | 0.26 | 0.01 | 0.51 | 0.02 | 0.06 |
| 0.60 | 0.76 | 0.75 | 0.56 | 0.04 | 0.76 | 0.04 | 0.37 |
| 0.65 | 0.69 | 0.80 | 0.78 | 0.21 | 0.85 | 0.27 | 0.71 |
| 0.70 | 0.59 | 0.78 | 0.85 | 0.59 | 0.88 | 0.58 | 0.83 |
| 0.75 | 0.47 | 0.72 | 0.86 | 0.81 | 0.89 | 0.77 | 0.88 |

| Pair | Mean ELF where the density is least |
| --- | --- |
| O–O | 0.79 |
| Ge–O | 0.41 |
| Ca–O | 0.07 |
| Ca–Ca | 0.01 |
| Ca–Kr | 0.01 |
| Kr–O | 0.01 |
| Kr–Kr | 0.01 |

Its maxima above 0.6 that lie over 0.45 Å from every nucleus mark bonding pairs, lone pairs, or the closed outer shell of an anion or a cation. One this close to a heavy atom can lie inside its core. In a void with almost no density the function is unreliable. Those over 0.5 Å beyond the nearest atom's covalent radius aren't listed. This is the highest beside each site.

| Nearest site | ELF | Fractional position | Distance (Å) | Next nearest | Its distance (Å) |
| --- | --- | --- | --- | --- | --- |
| O16 | 0.93 | 0.222 0.060 0.000 | 0.59 | O17 | 1.68 |
| O20 | 0.92 | 0.944 0.940 0.593 | 0.62 | O8 | 1.59 |
| O17 | 0.92 | 0.361 0.280 0.037 | 0.57 | O16 | 1.56 |
| O19 | 0.92 | 0.944 0.160 0.991 | 0.62 | O16 | 1.60 |
| O8 | 0.92 | 0.222 0.080 0.583 | 0.57 | O20 | 1.53 |
| O27 | 0.91 | 0.611 0.240 0.639 | 0.66 | O7 | 1.64 |
| O7 | 0.91 | 0.722 0.000 0.620 | 0.58 | O27 | 1.56 |
| O21 | 0.90 | 0.194 0.380 0.759 | 0.59 | O1 | 1.62 |
| O13 | 0.90 | 0.833 0.460 0.778 | 0.58 | O10 | 1.61 |
| O10 | 0.90 | 0.556 0.600 0.778 | 0.57 | O13 | 1.59 |
| O1 | 0.90 | 0.083 0.380 0.648 | 0.62 | O21 | 1.62 |
| Kr2 | 0.90 | 0.861 0.840 0.907 | 0.83 | O13 | 3.04 |
| Kr1 | 0.90 | 0.222 0.460 0.907 | 0.83 | O10 | 3.16 |
| Kr5 | 0.90 | 0.750 0.720 0.657 | 0.81 | O7 | 2.91 |
| Kr3 | 0.89 | 0.250 0.860 0.731 | 0.81 | O20 | 2.96 |
| Kr4 | 0.89 | 0.667 0.160 0.787 | 0.82 | O27 | 2.83 |
| Ca4 | 0.88 | 0.917 0.280 0.491 | 0.61 | O14 | 2.07 |
| Ca8 | 0.88 | 0.083 0.460 0.093 | 0.66 | O5 | 2.18 |
| Ca2 | 0.88 | 0.861 0.600 0.435 | 0.58 | O23 | 2.06 |
| Ca5 | 0.88 | 0.750 0.780 0.176 | 0.59 | O11 | 2.08 |
| Ca9 | 0.88 | 0.694 0.100 0.120 | 0.63 | O11 | 2.05 |
| Ca7 | 0.88 | 0.389 0.900 0.463 | 0.64 | O22 | 1.95 |
| Ca1 | 0.87 | 0.083 0.280 0.250 | 0.62 | O6 | 2.08 |
| Ca3 | 0.87 | 0.611 0.180 0.380 | 0.58 | O14 | 2.02 |
| Ca6 | 0.87 | 0.361 0.720 0.333 | 0.58 | O22 | 2.08 |
| O15 | 0.87 | 0.139 0.520 0.537 | 0.61 | Ge3 | 2.07 |
| O11 | 0.87 | 0.500 0.840 0.083 | 0.59 | Ge4 | 2.08 |
| O14 | 0.87 | 0.583 0.340 0.491 | 0.59 | Ge3 | 2.06 |
| O22 | 0.87 | 0.611 0.680 0.444 | 0.63 | Ca2 | 1.85 |
| O23 | 0.87 | 0.000 0.740 0.417 | 0.59 | Ca2 | 1.76 |
| O24 | 0.87 | 0.028 0.020 0.120 | 0.58 | Ge4 | 2.04 |
| O6 | 0.87 | 0.333 0.280 0.213 | 0.61 | Ca1 | 1.84 |
| O26 | 0.87 | 0.250 0.140 0.417 | 0.61 | Ca3 | 1.88 |
| O4 | 0.87 | 0.444 0.000 0.269 | 0.58 | Ca3 | 1.97 |
| O3 | 0.87 | 0.694 0.000 0.481 | 0.59 | Ca7 | 1.92 |
| O2 | 0.87 | 0.306 0.460 0.333 | 0.60 | Ge3 | 2.00 |
| O9 | 0.86 | 0.667 0.300 0.324 | 0.62 | Ca3 | 1.71 |
| O12 | 0.86 | 0.722 0.640 0.241 | 0.58 | Ca5 | 1.78 |
| O18 | 0.86 | 0.111 0.640 0.148 | 0.58 | Ca8 | 1.80 |
| O25 | 0.86 | 0.944 0.040 0.296 | 0.61 | Ca1 | 1.83 |
| O5 | 0.86 | 0.944 0.380 0.167 | 0.63 | Ca8 | 1.73 |

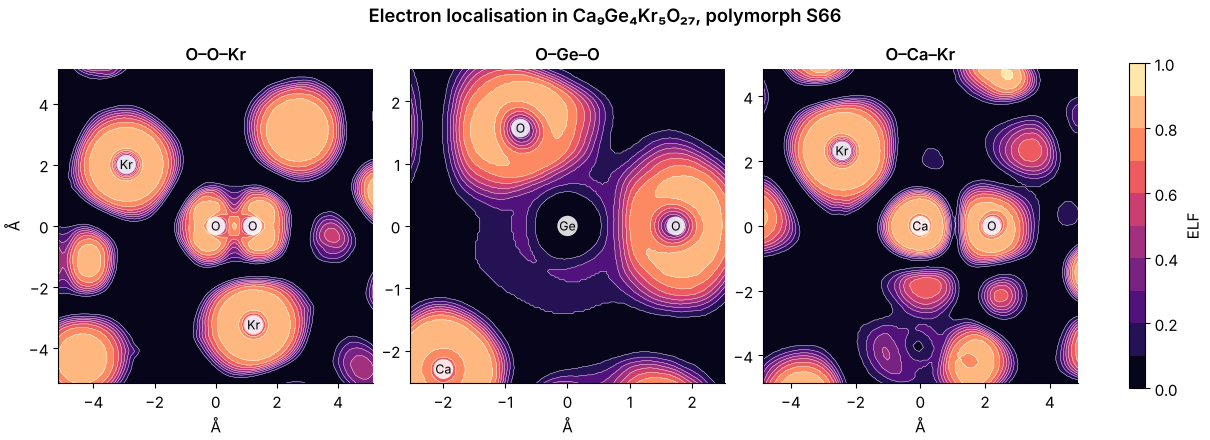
The electron localisation function of the valence electrons in planes through O–O–Kr, O–Ge–O and O–Ca–Kr. Atoms within 0.35 Å of a plane are labelled, and values inside their cores mean nothing. Any specks or ragged edges where the density is low are numerical noise.

VASP averages an electron's electrostatic energy in the smooth density over a small sphere round each nucleus. Between atoms of one element, a lower energy tends to bind the core electrons more tightly. It isn't a core level, which also feels exchange and correlation, and the true shape of the atom's own shells inside its sphere. So calculated core levels can split by more or less. These are VASP's values in eV, with the atoms in order of atomic number.

```
 average (electrostatic) potential at core
       1-126.0120       2-120.6682       3-120.9685       4-120.8482       5-121.2712
       6-121.1000       7-124.9421       8-124.0843       9-120.8427      10-126.1081
      11-121.0466      12-121.1182      13-126.1036      14-120.7259      15-120.6314
      16-127.0734      17-123.7599      18-121.1547      19-123.6379      20-124.0581
      21-125.9862      22-120.6955      23-121.1086      24-121.1056      25-120.8649
      26-120.8500      27-124.9488      28 -99.7993      29 -99.5785      30 -99.5991
      31-100.4535      32 -99.7075      33-100.1679      34-100.5085      35-100.5685
      36-100.7387      37 -36.8575      38 -36.7473      39 -36.6289      40 -36.9384
      41-102.4522      42-102.4524      43-101.7543      44-101.7489      45-101.7613
```

| Site | Energy at the core (eV) | Below the element's mean (eV) | Madelung potential of the Bader charges (V) | Of the nominal charges (V) |
| --- | --- | --- | --- | --- |
| Ca1 | -99.799 | -0.33 | -15.00 | -25.12 |
| Ca2 | -99.579 | -0.55 | -15.03 | -32.65 |
| Ca3 | -99.599 | -0.53 | -15.19 | -33.61 |
| Ca4 | -100.454 | +0.33 | -15.16 | -49.72 |
| Ca5 | -99.707 | -0.42 | -14.49 | -16.85 |
| Ca6 | -100.168 | +0.04 | -14.07 | -25.43 |
| Ca7 | -100.508 | +0.38 | -14.94 | -46.48 |
| Ca8 | -100.569 | +0.44 | -14.26 | -13.98 |
| Ca9 | -100.739 | +0.61 | -14.50 | -12.01 |
| Ge1 | -36.858 | +0.06 | -26.49 | -45.13 |
| Ge2 | -36.747 | -0.05 | -26.43 | -60.64 |
| Ge3 | -36.629 | -0.16 | -26.60 | -57.62 |
| Ge4 | -36.938 | +0.15 | -25.91 | -36.75 |
| Kr1 | -102.452 | +0.42 | -0.58 | -1.14 |
| Kr2 | -102.452 | +0.42 | -0.67 | +3.25 |
| Kr3 | -101.754 | -0.28 | -1.93 | -11.83 |
| Kr4 | -101.749 | -0.28 | -1.89 | -11.84 |
| Kr5 | -101.761 | -0.27 | -1.64 | -36.88 |
| O1 | -126.012 | +3.36 | -1.09 | -20.55 |
| O2 | -120.668 | -1.99 | +17.59 | +15.02 |
| O3 | -120.969 | -1.69 | +17.26 | +0.22 |
| O4 | -120.848 | -1.81 | +17.87 | +21.64 |
| O5 | -121.271 | -1.38 | +18.28 | +26.69 |
| O6 | -121.100 | -1.56 | +17.77 | +24.35 |
| O7 | -124.942 | +2.29 | -1.11 | -22.82 |
| O8 | -124.084 | +1.43 | +1.72 | -29.71 |
| O9 | -120.843 | -1.81 | +18.16 | +18.27 |
| O10 | -126.108 | +3.45 | -1.55 | +11.09 |
| O11 | -121.047 | -1.61 | +17.27 | +38.07 |
| O12 | -121.118 | -1.54 | +18.65 | +24.49 |
| O13 | -126.104 | +3.45 | -1.57 | +8.02 |
| O14 | -120.726 | -1.93 | +16.73 | +7.34 |
| O15 | -120.631 | -2.02 | +16.04 | +7.33 |
| O16 | -127.073 | +4.42 | -4.73 | +11.30 |
| O17 | -123.760 | +1.10 | +4.64 | +16.52 |
| O18 | -121.155 | -1.50 | +18.34 | +32.10 |
| O19 | -123.638 | +0.98 | +4.71 | +18.06 |
| O20 | -124.058 | +1.40 | -0.43 | -20.88 |
| O21 | -125.986 | +3.33 | -2.22 | -15.00 |
| O22 | -120.695 | -1.96 | +17.29 | +11.14 |
| O23 | -121.109 | -1.55 | +18.22 | +11.26 |
| O24 | -121.106 | -1.55 | +17.56 | +30.55 |
| O25 | -120.865 | -1.79 | +17.95 | +17.62 |
| O26 | -120.850 | -1.81 | +17.30 | +2.69 |
| O27 | -124.949 | +2.29 | -0.18 | -28.12 |

The Madelung potentials are Ewald sums over point charges at the other nuclei. A higher one binds electrons more tightly, but it leaves out the atom's own charge and the shapes of its neighbours, so it need not follow small shifts. Their energy, E = ½ Σ qV, is -9.52 eV per atom with the Bader charges and -21.99 with the nominal ones.

## Inelastic neutron scattering of polymorph S66

The phonons here are calculated in the learned interatomic potential that was used for the structure search.

A neutron that creates a phonon loses that phonon's energy, so the scattering at each momentum transfer Q maps the spectrum. For one mode of angular frequency ω and eigenvector e, the strength is |Σ b·exp(−Q·U·Q/2)·(Q·e)/√m|²·(n + 1)·ħ/(2ω). Σ runs over the primitive cell's N atoms, b is the natural element's coherent scattering length in pymatgen's table, U the atom's mean square displacement, m its mass and n the mode's occupation. The dynamical matrix is taken at Q with the atoms' positions in its phases, so e already holds the phase factor through which the atoms interfere. S(Q, E) is the sum of the strengths in an energy bin, averaged over the directions of Q, and divided by N and by the bin's width. Modes under 0.1 THz are left out.

### Polymorph S66

The phonons are the learned potential's, from a supercell of 2205 atoms. In each of 40 shells of Q, 0.25 1/Å thick, 100 vectors were drawn at random. The table gives S(Q, E) in thousandths of fm² per meV and atom, averaged over ranges of Q in 1/Å. Empty rows are skipped. Below the optical modes the scattering comes from few of the vectors, and is the least sure. Warming fills the low modes, but its thermal factor also weakens every one-phonon line, so the warm spectrum can lie under the cold one at high energies.

| Energy (meV) | 20 K, Q 0 to 2 | 20 K, Q 2 to 4 | 20 K, Q 4 to 6 | 20 K, Q 6 to 8 | 20 K, Q 8 to 10 | 300 K, Q 2 to 10 |
| --- | --- | --- | --- | --- | --- | --- |
| 0.0 to 2.6 | 34.1 | 245.3 | 498.7 | 586.7 | 652.6 | 649.9 |
| 2.6 to 5.2 | 34.6 | 187.3 | 405.7 | 509.7 | 506.6 | 262.1 |
| 5.2 to 7.8 | 17.0 | 84.4 | 192.7 | 248.7 | 242.1 | 118.3 |
| 7.8 to 10.4 | 10.7 | 54.8 | 131.9 | 179.8 | 207.1 | 129.8 |
| 10.4 to 13.0 | 4.6 | 28.4 | 81.2 | 127.6 | 178.3 | 110.5 |
| 13.0 to 15.5 | 2.9 | 24.1 | 68.9 | 104.0 | 139.8 | 82.1 |
| 15.5 to 18.1 | 2.4 | 19.5 | 51.9 | 84.3 | 125.3 | 67.5 |
| 18.1 to 20.7 | 1.9 | 16.7 | 43.8 | 71.0 | 107.4 | 52.4 |
| 20.7 to 23.3 | 1.9 | 17.5 | 45.9 | 76.1 | 116.3 | 52.9 |
| 23.3 to 25.9 | 1.7 | 15.1 | 37.6 | 64.2 | 95.9 | 40.6 |
| 25.9 to 28.5 | 1.8 | 13.8 | 35.5 | 58.8 | 83.8 | 35.3 |
| 28.5 to 31.1 | 1.1 | 8.6 | 22.3 | 37.8 | 55.8 | 21.7 |
| 31.1 to 33.7 | 1.3 | 9.1 | 24.3 | 43.4 | 57.2 | 22.5 |
| 33.7 to 36.3 | 1.2 | 7.7 | 20.6 | 36.1 | 51.7 | 20.3 |
| 36.3 to 38.9 | 1.2 | 7.7 | 19.1 | 35.3 | 49.1 | 19.2 |
| 38.9 to 41.4 | 1.0 | 6.4 | 17.0 | 30.7 | 41.9 | 16.2 |
| 41.4 to 44.0 | 1.0 | 6.1 | 15.8 | 28.4 | 40.9 | 15.1 |
| 44.0 to 46.6 | 0.7 | 4.3 | 11.0 | 19.2 | 28.9 | 9.6 |
| 46.6 to 49.2 | 1.1 | 6.4 | 16.4 | 28.8 | 41.9 | 14.2 |
| 49.2 to 51.8 | 0.9 | 5.9 | 15.5 | 29.2 | 38.1 | 13.4 |
| 51.8 to 54.4 | 0.8 | 5.0 | 13.1 | 23.1 | 32.6 | 10.7 |
| 54.4 to 57.0 | 0.7 | 4.1 | 11.1 | 19.1 | 26.7 | 9.0 |
| 57.0 to 59.6 | 0.8 | 3.8 | 10.1 | 17.6 | 25.3 | 8.3 |
| 59.6 to 62.2 | 0.4 | 2.1 | 5.0 | 9.2 | 12.2 | 4.0 |
| 62.2 to 64.8 | 0.3 | 1.4 | 3.9 | 6.4 | 8.7 | 2.5 |
| 80.3 to 82.9 | 0.2 | 0.9 | 3.8 | 5.6 | 7.0 | 1.7 |
| 82.9 to 85.5 | 0.2 | 1.4 | 3.2 | 6.0 | 8.8 | 2.7 |
| 85.5 to 88.1 | 0.3 | 2.5 | 5.9 | 10.7 | 16.3 | 5.3 |
| 88.1 to 90.7 | 0.2 | 1.7 | 4.4 | 7.8 | 11.1 | 3.8 |
| 90.7 to 93.3 | 0.4 | 2.6 | 6.3 | 12.1 | 17.7 | 5.8 |
| 93.3 to 95.8 | 0.7 | 3.1 | 7.6 | 13.7 | 20.9 | 6.6 |
| 95.8 to 98.4 | 0.6 | 3.0 | 6.6 | 12.7 | 18.5 | 5.4 |
| 98.4 to 101.0 | 0.4 | 1.8 | 4.2 | 8.0 | 11.0 | 3.2 |
| 101.0 to 103.6 | 0.3 | 1.5 | 3.4 | 6.6 | 10.4 | 3.1 |
| 103.6 to 106.2 | 0.2 | 1.3 | 2.7 | 4.8 | 6.3 | 1.5 |
| 106.2 to 108.8 | 0.0 | 0.8 | 0.8 | 2.1 | 2.8 | 0.6 |
| 108.8 to 111.4 | 0.1 | 0.6 | 0.6 | 1.5 | 2.6 | 0.4 |
| 129.5 to 132.1 | 0.1 | 1.2 | 1.6 | 3.6 | 4.7 | 0.9 |
| 139.9 to 142.5 | 0.1 | 1.1 | 1.4 | 3.3 | 4.2 | 0.7 |
| 194.3 to 196.9 | 0.0 | 0.5 | 0.4 | 0.4 | 0.5 | 0.0 |
| 196.9 to 199.5 | 0.2 | 1.7 | 1.7 | 1.6 | 2.5 | 0.1 |

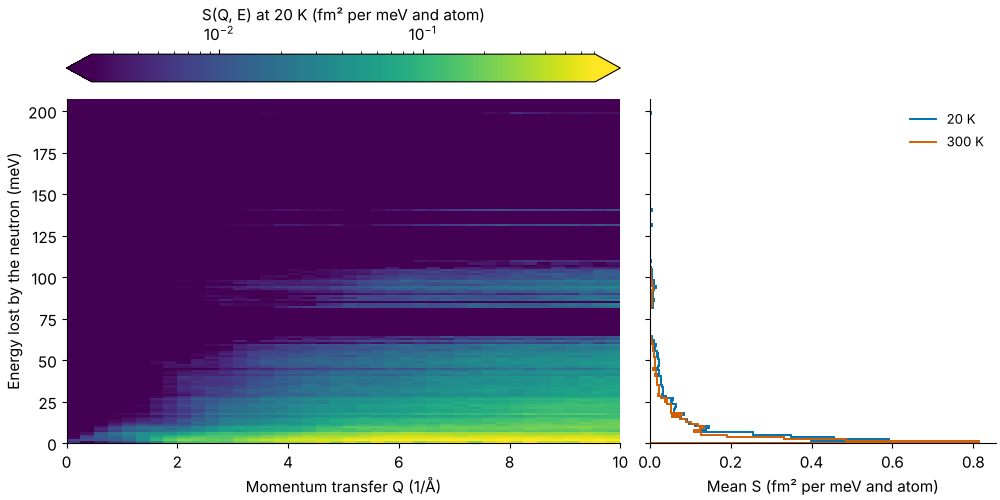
The coherent one-phonon scattering by a powder of S66 at 20 K (left, on a logarithmic scale), and its mean over Q from 2 to 10 1/Å at two temperatures (right). The speckle comes from sampling 100 vectors in each shell of Q.

These are the peaks of the mean spectrum at 20 K. A peak is a bin, 1.30 meV wide, that stands over three combined standard errors above the dip between it and any higher one. The search starts after the first bin that lies wholly above 0.1 THz, and at most the ten highest are listed. The spectrum is highest at 1.9 meV, with S = 0.5919 ±0.0094, but that bin doesn't pass this test, so the table omits it.

| Energy (meV) | THz | S (fm² per meV and atom) | Standard error of S over ten batches of directions |
| --- | --- | --- | --- |
| 9.7 | 2.35 | 0.1474 | ±0.0022 |
| 17.5 | 4.23 | 0.0853 | ±0.0014 |
| 22.7 | 5.48 | 0.0651 | ±0.0012 |
| 26.6 | 6.42 | 0.0565 | ±0.0008 |
| 31.7 | 7.67 | 0.0337 | ±0.0004 |
| 42.1 | 10.18 | 0.0233 | ±0.0004 |
| 48.6 | 11.74 | 0.0239 | ±0.0005 |
| 53.8 | 13.00 | 0.0194 | ±0.0003 |
| 58.9 | 14.25 | 0.0152 | ±0.0002 |
| 93.9 | 22.71 | 0.0144 | ±0.0003 |

### Limits

As a test, six supercells were drawn from the harmonic phonons' own distribution of displacements, with zero-point motion. This is the rms force that the harmonic constants miss in them, as a share of the whole, at the first of 100, 300 and 600 K where it passes 40%. The test's supercell is smaller than the phonons', and has harmonic constants of its own. A large share need not shift an element's mean frequency much.

| T (K) | All atoms of S66 | O | Ca | Ge | Kr |
| --- | --- | --- | --- | --- | --- |
| 100 | 83% | 87% | 26% | 20% | 74% |

The bars cover the sampling alone. Incoherent scattering, absorption, scattering by several phonons and the modes' widths are left out, as is which Q and E an instrument can reach. For these phonons DFT's structure of S66 was relaxed afresh in the learned potential, which changed it by 5.6% in volume and up to 1.66 Å in an atom's place. The phonons are those of the result, which can differ from the search's structure too. With the force constants interpolated between the supercell's own wave vectors, S66 has imaginary modes down to 0.56i THz, which are left out of any sum that meets them. At q = (1/2, 1/2, 0) in the conventional cell's reciprocal axes, interpolation gives 0.56i THz, and a supercell that holds that wave vector gives 0.51i THz. So the structure may distort when cold, and values that hang on the lowest modes are unsure. In S66 83% of the rms force at 100 K isn't harmonic, so its values at that temperature and above are rough. No separate long-range electric term is added to the phonons, so the splitting of longitudinal from transverse optical modes is missing at Γ and rough near it. The potential has no spins, and magnetic scattering is left out.

## Local structure and the atoms' vibrations of polymorph S66

The phonons here are calculated in the learned interatomic potential that was used for the structure search.

Total scattering and X-ray absorption fine structure see distances between atoms, blurred by vibration. Neighbours tend to move together, so the blur is less than their separate motions would give. For two atoms joined by the unit vector d, the mean square relative displacement is σ² = d·U₁·d + d·U₂·d − 2⟨(d·u₁)(d·u₂)⟩, where U is an atom's own mean square displacement and the last term is summed over all the phonons with their phases.

### Polymorph S66

The phonons are the learned potential's, from a supercell of 2205 atoms and a mesh of 12×8×4 wave vectors. Distances are those of its static structure, with no thermal expansion.

#### Near contacts

Each row is a set of contacts that symmetry makes equal, in the first shell of its two elements. Two elements are listed if their shortest distance is within 1.25 times the larger of their nearest-neighbour distances. A shell ends at the widest gap in their distances that begins within 1.35 times the shortest. σ² is in Å². The last column is the share of the two atoms' separate motion at 300 K that their moving together removes.

| Pair | Length (Å) | In the primitive cell | σ² at 20 K | σ² at 100 K | σ² at 200 K | σ² at 300 K | σ² at 450 K | σ² at 600 K | Correlation |
| --- | --- | --- | --- | --- | --- | --- | --- | --- | --- |
| O–O | 1.204 | 1 | 0.0013 | 0.0013 | 0.0013 | 0.0013 | 0.0013 | 0.0014 | 99% |
| O–O | 1.207 | 1 | 0.0013 | 0.0013 | 0.0013 | 0.0013 | 0.0013 | 0.0014 | 100% |
| O–O | 1.207 | 1 | 0.0013 | 0.0013 | 0.0013 | 0.0013 | 0.0013 | 0.0014 | 100% |
| O–O | 1.344 | 1 | 0.0023 | 0.0023 | 0.0024 | 0.0025 | 0.0028 | 0.0032 | 95% |
| O–O | 1.347 | 1 | 0.0023 | 0.0024 | 0.0024 | 0.0026 | 0.0029 | 0.0033 | 96% |
| O–O | 1.350 | 1 | 0.0019 | 0.0019 | 0.0019 | 0.0019 | 0.0020 | 0.0021 | 98% |
| Ca–O | 2.186 | 1 | 0.0029 | 0.0030 | 0.0035 | 0.0042 | 0.0055 | 0.0069 | 74% |
| Ca–O | 2.209 | 1 | 0.0033 | 0.0036 | 0.0045 | 0.0057 | 0.0076 | 0.0098 | 78% |
| Ca–O | 2.218 | 1 | 0.0033 | 0.0034 | 0.0039 | 0.0046 | 0.0061 | 0.0077 | 78% |
| Ca–O | 2.232 | 1 | 0.0034 | 0.0036 | 0.0044 | 0.0054 | 0.0073 | 0.0093 | 87% |
| Ca–O | 2.242 | 1 | 0.0041 | 0.0054 | 0.0076 | 0.0102 | 0.0144 | 0.0187 | 86% |
| Ca–O | 2.258 | 1 | 0.0035 | 0.0038 | 0.0046 | 0.0058 | 0.0079 | 0.0101 | 67% |
| Ca–O | 2.259 | 1 | 0.0035 | 0.0038 | 0.0046 | 0.0058 | 0.0078 | 0.0100 | 74% |
| Ca–O | 2.262 | 1 | 0.0035 | 0.0037 | 0.0045 | 0.0057 | 0.0077 | 0.0098 | 77% |
| Ca–O | 2.262 | 1 | 0.0036 | 0.0038 | 0.0045 | 0.0056 | 0.0075 | 0.0096 | 76% |
| Ca–O | 2.267 | 1 | 0.0038 | 0.0040 | 0.0049 | 0.0062 | 0.0084 | 0.0108 | 80% |
| Ca–O | 2.269 | 1 | 0.0039 | 0.0041 | 0.0050 | 0.0063 | 0.0085 | 0.0109 | 78% |
| Ca–O | 2.279 | 1 | 0.0039 | 0.0041 | 0.0049 | 0.0061 | 0.0083 | 0.0107 | 83% |
| Ca–O | 2.298 | 1 | 0.0039 | 0.0042 | 0.0055 | 0.0071 | 0.0097 | 0.0125 | 66% |
| Ca–O | 2.306 | 1 | 0.0042 | 0.0055 | 0.0077 | 0.0103 | 0.0146 | 0.0191 | 71% |
| Ca–O | 2.314 | 1 | 0.0041 | 0.0045 | 0.0057 | 0.0073 | 0.0100 | 0.0130 | 83% |
| Ca–O | 2.322 | 1 | 0.0041 | 0.0051 | 0.0074 | 0.0100 | 0.0142 | 0.0186 | 59% |
| Ca–O | 2.323 | 1 | 0.0042 | 0.0044 | 0.0053 | 0.0067 | 0.0092 | 0.0118 | 78% |
| Ca–O | 2.327 | 1 | 0.0044 | 0.0052 | 0.0070 | 0.0093 | 0.0130 | 0.0169 | 62% |
| Ca–O | 2.336 | 1 | 0.0045 | 0.0049 | 0.0062 | 0.0080 | 0.0111 | 0.0143 | 83% |
| Ca–O | 2.356 | 1 | 0.0042 | 0.0046 | 0.0058 | 0.0075 | 0.0103 | 0.0133 | 65% |
| Ca–O | 2.361 | 1 | 0.0039 | 0.0046 | 0.0063 | 0.0084 | 0.0117 | 0.0152 | 62% |
| Ca–O | 2.361 | 1 | 0.0044 | 0.0047 | 0.0060 | 0.0077 | 0.0106 | 0.0137 | 61% |
| Ca–O | 2.367 | 1 | 0.0040 | 0.0045 | 0.0060 | 0.0079 | 0.0110 | 0.0142 | 69% |
| Ca–O | 2.371 | 1 | 0.0046 | 0.0052 | 0.0068 | 0.0089 | 0.0125 | 0.0162 | 57% |
| Ca–O | 2.375 | 1 | 0.0047 | 0.0051 | 0.0065 | 0.0084 | 0.0117 | 0.0152 | 68% |
| Ca–O | 2.377 | 1 | 0.0050 | 0.0056 | 0.0075 | 0.0100 | 0.0141 | 0.0183 | 66% |
| Ca–O | 2.394 | 1 | 0.0049 | 0.0056 | 0.0077 | 0.0102 | 0.0144 | 0.0188 | 72% |
| Ca–O | 2.395 | 1 | 0.0049 | 0.0053 | 0.0068 | 0.0090 | 0.0125 | 0.0163 | 65% |
| Ca–O | 2.396 | 1 | 0.0049 | 0.0053 | 0.0068 | 0.0090 | 0.0125 | 0.0162 | 66% |
| Ca–O | 2.413 | 1 | 0.0053 | 0.0056 | 0.0073 | 0.0096 | 0.0135 | 0.0176 | 67% |
| Ca–O | 2.418 | 1 | 0.0047 | 0.0065 | 0.0100 | 0.0139 | 0.0201 | 0.0263 | 41% |
| Ca–O | 2.419 | 1 | 0.0053 | 0.0060 | 0.0081 | 0.0108 | 0.0153 | 0.0200 | 59% |
| Ca–O | 2.421 | 1 | 0.0053 | 0.0068 | 0.0098 | 0.0134 | 0.0191 | 0.0251 | 42% |
| Ca–O | 2.424 | 1 | 0.0054 | 0.0071 | 0.0105 | 0.0145 | 0.0208 | 0.0273 | 57% |
| Ca–O | 2.424 | 1 | 0.0045 | 0.0051 | 0.0068 | 0.0091 | 0.0127 | 0.0165 | 60% |
| Ca–O | 2.436 | 1 | 0.0057 | 0.0084 | 0.0133 | 0.0187 | 0.0271 | 0.0357 | 42% |
| Ca–O | 2.441 | 1 | 0.0058 | 0.0064 | 0.0087 | 0.0118 | 0.0167 | 0.0219 | 65% |
| Ca–O | 2.441 | 1 | 0.0054 | 0.0061 | 0.0083 | 0.0112 | 0.0159 | 0.0207 | 64% |
| Ca–O | 2.472 | 1 | 0.0066 | 0.0075 | 0.0107 | 0.0146 | 0.0210 | 0.0275 | 61% |
| Ca–O | 2.476 | 1 | 0.0056 | 0.0062 | 0.0086 | 0.0115 | 0.0164 | 0.0214 | 81% |
| Ca–O | 2.491 | 1 | 0.0063 | 0.0074 | 0.0108 | 0.0148 | 0.0213 | 0.0279 | 53% |
| Ca–O | 2.505 | 1 | 0.0069 | 0.0095 | 0.0149 | 0.0210 | 0.0306 | 0.0404 | 45% |
| Ca–O | 2.510 | 1 | 0.0059 | 0.0069 | 0.0100 | 0.0138 | 0.0197 | 0.0259 | 63% |
| Ca–O | 2.514 | 1 | 0.0066 | 0.0081 | 0.0122 | 0.0169 | 0.0244 | 0.0321 | 58% |
| Ca–O | 2.529 | 1 | 0.0068 | 0.0095 | 0.0152 | 0.0215 | 0.0313 | 0.0413 | 55% |
| Ca–O | 2.536 | 1 | 0.0072 | 0.0097 | 0.0152 | 0.0214 | 0.0311 | 0.0411 | 33% |
| Ca–O | 2.537 | 1 | 0.0090 | 0.0116 | 0.0185 | 0.0264 | 0.0386 | 0.0511 | 43% |
| Ca–O | 2.541 | 1 | 0.0063 | 0.0076 | 0.0113 | 0.0156 | 0.0225 | 0.0295 | 54% |
| Ca–O | 2.550 | 1 | 0.0069 | 0.0087 | 0.0132 | 0.0185 | 0.0268 | 0.0353 | 55% |
| Ca–O | 2.621 | 1 | 0.0073 | 0.0096 | 0.0148 | 0.0209 | 0.0304 | 0.0401 | 35% |
| Ca–O | 2.643 | 1 | 0.0096 | 0.0160 | 0.0276 | 0.0400 | 0.0590 | 0.0782 | 7% |
| Ca–O | 2.694 | 1 | 0.0084 | 0.0127 | 0.0210 | 0.0301 | 0.0442 | 0.0585 | −1% |
| Ca–O | 2.728 | 1 | 0.0077 | 0.0099 | 0.0154 | 0.0217 | 0.0317 | 0.0418 | 13% |
| Ca–O | 2.753 | 1 | 0.0101 | 0.0162 | 0.0282 | 0.0410 | 0.0606 | 0.0804 | 39% |
| Ge–O | 1.723 | 1 | 0.0016 | 0.0016 | 0.0017 | 0.0018 | 0.0021 | 0.0024 | 92% |
| Ge–O | 1.727 | 1 | 0.0016 | 0.0016 | 0.0017 | 0.0018 | 0.0020 | 0.0023 | 87% |
| Ge–O | 1.730 | 1 | 0.0016 | 0.0017 | 0.0017 | 0.0018 | 0.0021 | 0.0024 | 93% |
| Ge–O | 1.732 | 1 | 0.0017 | 0.0017 | 0.0017 | 0.0018 | 0.0020 | 0.0024 | 95% |
| Ge–O | 1.734 | 1 | 0.0017 | 0.0017 | 0.0017 | 0.0018 | 0.0021 | 0.0024 | 92% |
| Ge–O | 1.736 | 1 | 0.0017 | 0.0017 | 0.0017 | 0.0018 | 0.0021 | 0.0024 | 91% |
| Ge–O | 1.746 | 1 | 0.0017 | 0.0018 | 0.0019 | 0.0020 | 0.0024 | 0.0028 | 95% |
| Ge–O | 1.756 | 1 | 0.0018 | 0.0018 | 0.0018 | 0.0020 | 0.0023 | 0.0027 | 90% |
| Ge–O | 1.759 | 1 | 0.0018 | 0.0018 | 0.0019 | 0.0020 | 0.0023 | 0.0028 | 88% |
| Ge–O | 1.760 | 1 | 0.0018 | 0.0018 | 0.0018 | 0.0020 | 0.0023 | 0.0027 | 89% |
| Ge–O | 1.761 | 1 | 0.0018 | 0.0018 | 0.0018 | 0.0020 | 0.0023 | 0.0027 | 89% |
| Ge–O | 1.762 | 1 | 0.0018 | 0.0018 | 0.0018 | 0.0020 | 0.0023 | 0.0027 | 91% |
| Ge–O | 1.772 | 1 | 0.0018 | 0.0019 | 0.0019 | 0.0021 | 0.0025 | 0.0030 | 92% |
| Ge–O | 1.776 | 1 | 0.0019 | 0.0019 | 0.0020 | 0.0021 | 0.0025 | 0.0030 | 88% |
| Ge–O | 1.782 | 1 | 0.0019 | 0.0019 | 0.0020 | 0.0022 | 0.0026 | 0.0031 | 88% |
| Ge–O | 1.791 | 1 | 0.0019 | 0.0020 | 0.0020 | 0.0022 | 0.0026 | 0.0032 | 94% |
| Kr–O | 3.359 | 1 | 0.0136 | 0.0390 | 0.0749 | 0.1113 | 0.1663 | 0.2214 | 33% |
| Kr–O | 3.447 | 1 | 0.0125 | 0.0311 | 0.0582 | 0.0861 | 0.1284 | 0.1708 | 25% |
| Kr–O | 3.489 | 1 | 0.0182 | 0.0501 | 0.0968 | 0.1442 | 0.2156 | 0.2871 | 54% |
| Kr–O | 3.511 | 1 | 0.0150 | 0.0430 | 0.0822 | 0.1221 | 0.1823 | 0.2427 | 24% |
| Kr–O | 3.535 | 1 | 0.0286 | 0.0969 | 0.1902 | 0.2843 | 0.4257 | 0.5673 | 52% |
| Kr–O | 3.555 | 1 | 0.0391 | 0.1409 | 0.2775 | 0.4151 | 0.6219 | 0.8288 | 36% |
| Kr–O | 3.557 | 1 | 0.0100 | 0.0246 | 0.0457 | 0.0675 | 0.1004 | 0.1335 | 33% |
| Kr–O | 3.563 | 1 | 0.0337 | 0.1127 | 0.2209 | 0.3302 | 0.4944 | 0.6589 | 38% |
| Kr–O | 3.569 | 1 | 0.0276 | 0.0862 | 0.1685 | 0.2516 | 0.3765 | 0.5017 | 60% |
| Kr–O | 3.570 | 1 | 0.0116 | 0.0300 | 0.0566 | 0.0838 | 0.1249 | 0.1662 | 33% |
| Kr–O | 3.610 | 1 | 0.0168 | 0.0478 | 0.0915 | 0.1361 | 0.2034 | 0.2708 | 19% |
| Kr–O | 3.611 | 1 | 0.0496 | 0.1922 | 0.3802 | 0.5692 | 0.8530 | 1.1369 | 31% |
| Kr–O | 3.622 | 1 | 0.0142 | 0.0449 | 0.0864 | 0.1285 | 0.1920 | 0.2556 | 15% |
| Kr–O | 3.639 | 1 | 0.0152 | 0.0510 | 0.0992 | 0.1479 | 0.2212 | 0.2945 | 11% |
| Kr–O | 3.652 | 1 | 0.0137 | 0.0386 | 0.0736 | 0.1093 | 0.1632 | 0.2172 | 20% |
| Kr–O | 3.653 | 1 | 0.0409 | 0.1475 | 0.2907 | 0.4349 | 0.6516 | 0.8684 | 15% |
| Kr–O | 3.667 | 1 | 0.0138 | 0.0366 | 0.0693 | 0.1028 | 0.1534 | 0.2041 | 17% |
| Kr–O | 3.720 | 1 | 0.0324 | 0.1069 | 0.2097 | 0.3134 | 0.4694 | 0.6254 | 26% |
| Kr–O | 3.726 | 1 | 0.0120 | 0.0337 | 0.0640 | 0.0948 | 0.1414 | 0.1881 | 22% |
| Kr–O | 3.753 | 1 | 0.0650 | 0.2718 | 0.5397 | 0.8085 | 1.2120 | 1.6156 | −4% |
| Kr–O | 3.761 | 1 | 0.0365 | 0.1250 | 0.2457 | 0.3674 | 0.5502 | 0.7333 | 32% |
| Kr–O | 3.762 | 1 | 0.0158 | 0.0477 | 0.0916 | 0.1363 | 0.2037 | 0.2712 | 11% |
| Kr–O | 3.775 | 1 | 0.0238 | 0.0873 | 0.1710 | 0.2554 | 0.3823 | 0.5094 | 6% |
| Kr–O | 3.797 | 1 | 0.0341 | 0.1194 | 0.2350 | 0.3514 | 0.5263 | 0.7013 | 19% |
| Kr–O | 3.822 | 1 | 0.0125 | 0.0406 | 0.0784 | 0.1167 | 0.1743 | 0.2320 | 9% |
| Kr–O | 3.838 | 1 | 0.0525 | 0.2090 | 0.4140 | 0.6199 | 0.9291 | 1.2385 | 17% |
| Kr–O | 3.860 | 1 | 0.0189 | 0.0725 | 0.1422 | 0.2123 | 0.3177 | 0.4232 | 2% |
| Kr–O | 3.861 | 1 | 0.0142 | 0.0442 | 0.0855 | 0.1272 | 0.1902 | 0.2532 | 16% |
| Kr–O | 3.881 | 1 | 0.0444 | 0.1704 | 0.3371 | 0.5045 | 0.7561 | 1.0077 | 14% |
| Kr–O | 3.887 | 1 | 0.0291 | 0.1018 | 0.2002 | 0.2992 | 0.4481 | 0.5971 | 11% |
| Kr–O | 3.893 | 1 | 0.0527 | 0.2121 | 0.4203 | 0.6294 | 0.9434 | 1.2575 | −10% |
| Kr–O | 3.913 | 1 | 0.0492 | 0.1875 | 0.3708 | 0.5550 | 0.8317 | 1.1086 | 6% |
| Kr–O | 3.958 | 1 | 0.0150 | 0.0499 | 0.0965 | 0.1436 | 0.2147 | 0.2858 | 9% |
| Kr–O | 3.999 | 1 | 0.0749 | 0.3257 | 0.6480 | 0.9709 | 1.4557 | 1.9406 | −6% |
| Kr–O | 4.075 | 1 | 0.0623 | 0.2643 | 0.5250 | 0.7865 | 1.1791 | 1.5718 | −14% |
| Kr–O | 4.077 | 1 | 0.1374 | 0.6295 | 1.2551 | 1.8816 | 2.8216 | 3.7619 | −4% |
| Kr–O | 4.111 | 1 | 0.0127 | 0.0399 | 0.0767 | 0.1140 | 0.1702 | 0.2265 | 5% |
| Kr–O | 4.113 | 1 | 0.0203 | 0.0633 | 0.1228 | 0.1831 | 0.2739 | 0.3648 | 15% |
| Kr–O | 4.120 | 1 | 0.0510 | 0.2131 | 0.4232 | 0.6338 | 0.9501 | 1.2665 | −10% |
| Kr–O | 4.136 | 1 | 0.0160 | 0.0483 | 0.0934 | 0.1391 | 0.2080 | 0.2769 | 10% |
| Kr–O | 4.197 | 1 | 0.0232 | 0.0786 | 0.1530 | 0.2283 | 0.3416 | 0.4551 | 5% |
| Kr–O | 4.214 | 1 | 0.0161 | 0.0551 | 0.1068 | 0.1591 | 0.2379 | 0.3168 | 6% |
| Kr–O | 4.228 | 1 | 0.0170 | 0.0569 | 0.1109 | 0.1654 | 0.2474 | 0.3295 | −6% |
| Kr–O | 4.302 | 1 | 0.0132 | 0.0407 | 0.0782 | 0.1161 | 0.1734 | 0.2309 | 7% |
| Kr–O | 4.310 | 1 | 0.0655 | 0.2871 | 0.5710 | 0.8557 | 1.2828 | 1.7102 | −15% |
| Kr–O | 4.326 | 1 | 0.0695 | 0.2940 | 0.5842 | 0.8752 | 1.3120 | 1.7490 | 7% |
| Kr–O | 4.351 | 1 | 0.0210 | 0.0731 | 0.1424 | 0.2124 | 0.3178 | 0.4233 | 4% |
| Kr–O | 4.369 | 1 | 0.1325 | 0.6122 | 1.2209 | 1.8304 | 2.7450 | 3.6597 | −5% |
| Ca–Kr | 3.325 | 1 | 0.0083 | 0.0239 | 0.0459 | 0.0683 | 0.1020 | 0.1359 | 23% |
| Ca–Kr | 3.405 | 1 | 0.0092 | 0.0261 | 0.0502 | 0.0747 | 0.1116 | 0.1486 | 26% |
| Ca–Kr | 3.412 | 1 | 0.0119 | 0.0406 | 0.0791 | 0.1181 | 0.1768 | 0.2355 | 14% |
| Ge–Kr | 3.930 | 1 | 0.0108 | 0.0389 | 0.0764 | 0.1142 | 0.1710 | 0.2279 | 16% |
| Ge–Kr | 4.052 | 1 | 0.0091 | 0.0308 | 0.0603 | 0.0901 | 0.1348 | 0.1796 | 19% |
| Kr–Kr | 3.822 | 1 | 0.0118 | 0.0391 | 0.0768 | 0.1148 | 0.1720 | 0.2292 | 68% |
| Kr–Kr | 3.862 | 1 | 0.0123 | 0.0413 | 0.0812 | 0.1214 | 0.1818 | 0.2423 | 55% |
| Kr–Kr | 3.880 | 1 | 0.0122 | 0.0408 | 0.0801 | 0.1198 | 0.1794 | 0.2391 | 52% |
| Kr–Kr | 3.883 | 1 | 0.0136 | 0.0477 | 0.0940 | 0.1405 | 0.2105 | 0.2806 | 66% |
| Kr–Kr | 3.918 | 1 | 0.0152 | 0.0554 | 0.1094 | 0.1637 | 0.2453 | 0.3270 | 59% |
| Kr–Kr | 3.941 | 1 | 0.0184 | 0.0712 | 0.1411 | 0.2112 | 0.3165 | 0.4219 | 57% |
| Kr–Kr | 3.945 | 1 | 0.0160 | 0.0595 | 0.1175 | 0.1759 | 0.2635 | 0.3513 | 55% |
| Kr–Kr | 3.974 | 1 | 0.0211 | 0.0848 | 0.1681 | 0.2517 | 0.3774 | 0.5030 | 43% |
| Kr–Kr | 4.172 | 1 | 0.0239 | 0.0985 | 0.1955 | 0.2929 | 0.4391 | 0.5853 | 18% |
| Kr–Kr | 4.308 | 1 | 0.0309 | 0.1335 | 0.2655 | 0.3978 | 0.5965 | 0.7952 | −13% |

Where a shell is narrow, a measurement sees its thermal σ² and the static variance of its lengths added together. By kind, and split at any gap of over 0.2 Å, these are:

| Pair | Contacts in the primitive cell | Mean length (Å) | Static variance (Å²) | Thermal σ² at 20 K (Å²) | At 300 K | Range of lengths (Å) | Range of σ² at 300 K |
| --- | --- | --- | --- | --- | --- | --- | --- |
| O–O | 6 | 1.277 | 0.0050 | 0.0017 | 0.0018 | 1.204 to 1.350 | 0.0013 to 0.0026 |
| Ca–O | 54 | 2.405 | 0.0173 | 0.0052 | 0.0126 | 2.186 to 2.753 | 0.0042 to 0.0410 |
| Ge–O | 16 | 1.753 | 0.0004 | 0.0018 | 0.0020 | 1.723 to 1.791 | 0.0018 to 0.0022 |
| Kr–O | 48 | 3.849 | 0.0739 | 0.0336 | 0.3794 | 3.359 to 4.369 | 0.0675 to 1.8816 |
| Ca–Kr | 3 | 3.381 | 0.0016 | 0.0098 | 0.0870 | 3.325 to 3.412 | 0.0683 to 0.1181 |
| Ge–Kr | 2 | 3.991 | 0.0037 | 0.0100 | 0.1021 | 3.930 to 4.052 | 0.0901 to 0.1142 |
| Kr–Kr | 10 | 3.970 | 0.0208 | 0.0175 | 0.1990 | 3.822 to 4.308 | 0.1148 to 0.3978 |

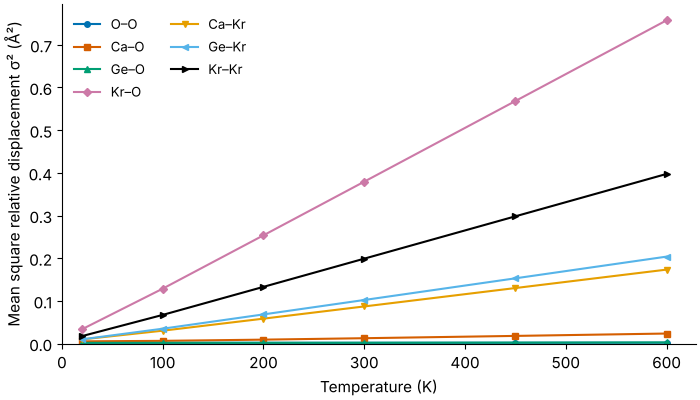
The mean σ² of each kind of near contact in S66. A stiff bond has a small value that rises slowly.

#### Pair distribution

Every pair within 13.5 Å adds a Gaussian of variance σ² at its distance. With ρᵢⱼ(r) the pairs of two elements per Å and per atom, each counted from both of its atoms, ρ the atoms per Å³ and w an element's weight, G(r) = Σ wᵢ·wⱼ·ρᵢⱼ(r)/(⟨w⟩²·r) − 4πr·ρ. Here ρ = 1/19.676. For X-rays w is taken as the atomic number, and for neutrons it is the natural element's scattering length in pymatgen's table. At 300 K, in 1/Å²:

| r (Å) | X-rays | neutrons |
| --- | --- | --- |
| 1.20 | −0.44 | 0.37 |
| 1.30 | −0.68 | −0.30 |
| 1.40 | −0.77 | −0.48 |
| 1.50 | −0.95 | −0.94 |
| 1.60 | −0.99 | −0.98 |
| 1.70 | 0.98 | 1.51 |
| 1.80 | 0.93 | 1.47 |
| 1.90 | −1.15 | −1.12 |
| 2.00 | −1.24 | −1.21 |
| 2.10 | −1.09 | −1.02 |
| 2.20 | −0.29 | −0.01 |
| 2.30 | 0.30 | 0.65 |
| 2.40 | 0.11 | 0.41 |
| 2.50 | −0.47 | −0.24 |
| 2.60 | −0.93 | −0.65 |
| 2.70 | −1.02 | −0.28 |
| 2.80 | −0.93 | 0.18 |
| 2.90 | −0.38 | 0.46 |
| 3.00 | 0.65 | 0.81 |
| 3.10 | 0.65 | 0.50 |
| 3.20 | 0.24 | 0.28 |
| 3.30 | 0.28 | 0.25 |
| 3.40 | 0.64 | 0.27 |
| 3.50 | 0.98 | 0.30 |
| 3.60 | 1.19 | 0.32 |
| 3.70 | 1.20 | 0.32 |
| 3.80 | 0.88 | 0.27 |
| 3.90 | 0.56 | 0.30 |
| 4.00 | 0.64 | 0.51 |
| 4.10 | 0.65 | 0.61 |
| 4.20 | 0.49 | 0.51 |
| 4.30 | 0.26 | 0.36 |
| 4.40 | 0.14 | 0.36 |
| 4.50 | 0.09 | 0.41 |
| 4.60 | −0.03 | 0.25 |
| 4.70 | −0.03 | 0.07 |
| 4.80 | 0.03 | 0.00 |
| 4.90 | −0.10 | −0.04 |
| 5.00 | −0.44 | −0.14 |
| 5.10 | −0.78 | −0.33 |
| 5.20 | −0.82 | −0.41 |
| 5.30 | −0.52 | −0.23 |
| 5.40 | −0.03 | 0.16 |
| 5.50 | 0.35 | 0.56 |
| 5.60 | 0.50 | 0.78 |
| 5.70 | 0.73 | 0.96 |
| 5.80 | 0.77 | 0.87 |
| 5.90 | 0.43 | 0.46 |
| 6.00 | 0.28 | 0.17 |
| 6.10 | 0.13 | 0.00 |
| 6.20 | 0.07 | −0.06 |
| 6.30 | 0.36 | 0.06 |
| 6.40 | 0.73 | 0.24 |
| 6.50 | 0.81 | 0.34 |
| 6.60 | 0.66 | 0.34 |
| 6.70 | 0.46 | 0.24 |
| 6.80 | 0.29 | 0.15 |
| 6.90 | 0.20 | 0.12 |
| 7.00 | 0.08 | 0.09 |
| 7.10 | −0.05 | 0.05 |
| 7.20 | −0.12 | 0.06 |
| 7.30 | −0.09 | 0.09 |
| 7.40 | 0.01 | 0.15 |
| 7.50 | 0.00 | 0.15 |
| 7.60 | −0.19 | 0.02 |
| 7.70 | −0.35 | −0.11 |
| 7.80 | −0.38 | −0.17 |
| 7.90 | −0.34 | −0.20 |
| 8.00 | −0.25 | −0.17 |

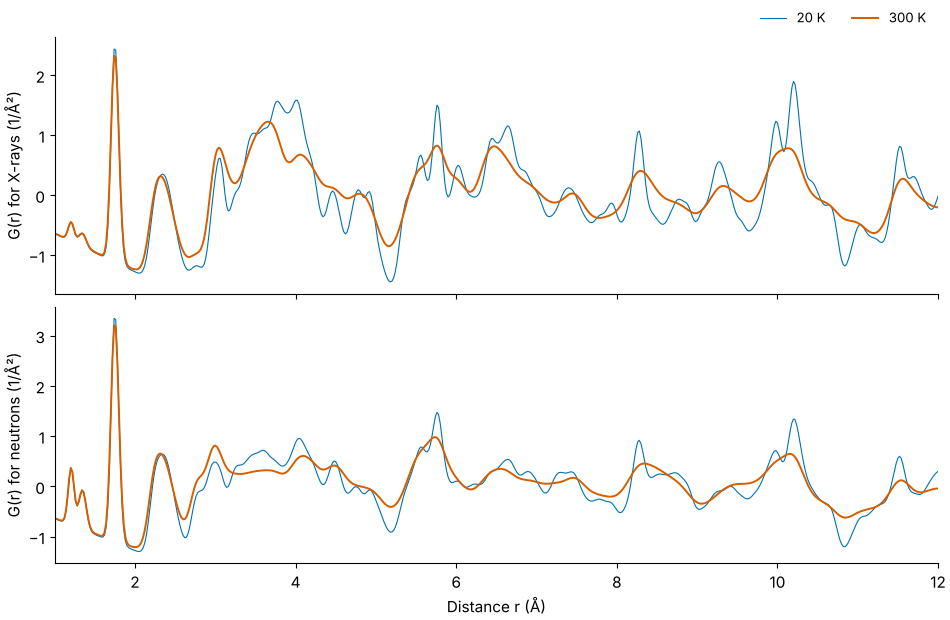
The reduced pair distribution function of S66 at 20 and 300 K, weighted for X-rays and for neutrons. The peaks' widths come from harmonic vibration alone, with no instrument's blur.

#### Kinetic energies and isotopes

An atom's kinetic energy K is half of its share of every mode's energy, and its mean force constant is its mass times its mean square angular frequency. K exceeds the classical 3kT/2 by an amount that, when hot, goes as the force constant over the mass, so among one element's sites the stiffest draws the heavy isotopes most. Modes too soft to count elsewhere are given their classical energy here. For a nominal isotope one unit heavier than the element's mean mass m, whether or not it has one, ln β = (K/kT − 3/2)/(m + 1), to first order in the mass. For the first site below at 300 K that is (57.084/25.852 − 1.5)/(16.00 + 1) = 41.66×10⁻³. Between two phases at equilibrium the difference of their 1000 ln β is the vibrational part of the fractionation, per thousand. In the heaviest elements the nucleus's size matters more.

| Element | Atoms | Nearest neighbour (Å) | K at 20 K (meV) | K at 300 K | K at 600 K | Force constant (N/m) | 1000 ln β at 300 K | At 600 K |
| --- | --- | --- | --- | --- | --- | --- | --- | --- |
| O | 1 | 1.207 | 28.413 | 57.084 | 90.428 | 398 | 41.66 | 14.65 |
| O | 1 | 1.791 | 37.006 | 52.249 | 84.934 | 194 | 30.65 | 8.39 |
| O | 1 | 1.761 | 41.874 | 54.830 | 86.402 | 233 | 36.53 | 10.07 |
| O | 1 | 1.772 | 37.307 | 52.696 | 85.235 | 203 | 31.67 | 8.74 |
| O | 1 | 1.762 | 42.326 | 55.603 | 86.902 | 247 | 38.29 | 10.63 |
| O | 1 | 1.746 | 39.376 | 54.229 | 86.143 | 227 | 35.16 | 9.77 |
| O | 1 | 1.204 | 29.115 | 57.399 | 90.684 | 407 | 42.37 | 14.94 |
| O | 1 | 1.350 | 30.054 | 51.899 | 85.632 | 226 | 29.86 | 9.19 |
| O | 1 | 1.732 | 44.793 | 56.910 | 87.648 | 267 | 41.26 | 11.48 |
| O | 1 | 1.207 | 28.352 | 57.089 | 90.431 | 398 | 41.67 | 14.65 |
| O | 1 | 1.736 | 40.707 | 54.563 | 86.317 | 232 | 35.92 | 9.97 |
| O | 1 | 1.723 | 41.563 | 56.506 | 87.578 | 267 | 40.34 | 11.40 |
| O | 1 | 1.207 | 28.294 | 57.095 | 90.437 | 398 | 41.68 | 14.66 |
| O | 1 | 1.759 | 40.663 | 54.016 | 85.927 | 220 | 34.67 | 9.52 |
| O | 1 | 1.734 | 40.898 | 54.595 | 86.323 | 232 | 35.99 | 9.98 |
| O | 1 | 1.344 | 42.184 | 60.065 | 90.313 | 351 | 48.44 | 14.51 |
| O | 1 | 1.347 | 33.226 | 52.302 | 85.393 | 212 | 30.77 | 8.92 |
| O | 1 | 1.782 | 39.341 | 53.449 | 85.608 | 212 | 33.38 | 9.16 |
| O | 1 | 1.344 | 33.682 | 52.517 | 85.526 | 216 | 31.26 | 9.07 |
| O | 1 | 1.350 | 32.221 | 52.559 | 85.971 | 235 | 31.36 | 9.57 |
| O | 1 | 1.207 | 29.108 | 57.194 | 90.492 | 400 | 41.91 | 14.72 |
| O | 1 | 1.776 | 41.315 | 54.449 | 86.143 | 226 | 35.66 | 9.77 |
| O | 1 | 1.727 | 42.358 | 56.102 | 87.290 | 259 | 39.42 | 11.07 |
| O | 1 | 1.756 | 41.009 | 54.432 | 86.203 | 228 | 35.62 | 9.84 |
| O | 1 | 1.730 | 43.313 | 56.250 | 87.320 | 259 | 39.76 | 11.11 |
| O | 1 | 1.760 | 40.900 | 54.340 | 86.125 | 226 | 35.41 | 9.75 |
| O | 1 | 1.204 | 31.334 | 57.723 | 90.855 | 412 | 43.11 | 15.13 |
| Ca | 1 | 2.327 | 21.233 | 43.043 | 79.745 | 140 | 4.02 | 1.03 |
| Ca | 1 | 2.258 | 22.194 | 43.656 | 80.075 | 162 | 4.59 | 1.19 |
| Ca | 1 | 2.306 | 22.185 | 43.418 | 79.942 | 153 | 4.37 | 1.12 |
| Ca | 1 | 2.269 | 19.254 | 42.393 | 79.407 | 119 | 3.40 | 0.87 |
| Ca | 1 | 2.186 | 22.941 | 44.068 | 80.300 | 177 | 4.98 | 1.29 |
| Ca | 1 | 2.218 | 19.585 | 42.835 | 79.657 | 135 | 3.82 | 0.99 |
| Ca | 1 | 2.259 | 19.927 | 42.737 | 79.591 | 131 | 3.73 | 0.96 |
| Ca | 1 | 2.209 | 21.128 | 43.251 | 79.864 | 148 | 4.21 | 1.09 |
| Ca | 1 | 2.267 | 18.824 | 42.452 | 79.447 | 121 | 3.46 | 0.89 |
| Ge | 1 | 1.723 | 28.845 | 48.748 | 83.084 | 664 | 5.24 | 1.45 |
| Ge | 1 | 1.727 | 28.855 | 48.726 | 83.066 | 661 | 5.23 | 1.45 |
| Ge | 1 | 1.734 | 27.895 | 48.043 | 82.638 | 607 | 4.87 | 1.33 |
| Ge | 1 | 1.736 | 28.102 | 48.136 | 82.693 | 614 | 4.92 | 1.35 |
| Kr | 1 | 3.325 | 3.993 | 38.888 | 77.611 | 7 | 0.05 | 0.01 |
| Kr | 1 | 3.405 | 3.820 | 38.874 | 77.604 | 6 | 0.04 | 0.01 |
| Kr | 1 | 3.447 | 3.528 | 38.850 | 77.592 | 5 | 0.03 | 0.01 |
| Kr | 1 | 3.489 | 3.459 | 38.844 | 77.589 | 4 | 0.03 | 0.01 |
| Kr | 1 | 3.359 | 3.715 | 38.865 | 77.600 | 6 | 0.04 | 0.01 |

### Limits

As a test, six supercells were drawn from the harmonic phonons' own distribution of displacements, with zero-point motion. This is the rms force that the harmonic constants miss in them, as a share of the whole, at the first of 100, 300 and 600 K where it passes 40%. The test's supercell is smaller than the phonons', and has harmonic constants of its own. A large share need not shift an element's mean frequency much.

| T (K) | All atoms of S66 | O | Ca | Ge | Kr |
| --- | --- | --- | --- | --- | --- |
| 100 | 83% | 87% | 26% | 20% | 74% |

The motion is harmonic, so the peaks are symmetric. These values have no error bar of their own. For these phonons DFT's structure of S66 was relaxed afresh in the learned potential, which changed it by 5.6% in volume and up to 1.66 Å in an atom's place. The phonons are those of the result, which can differ from the search's structure too. With the force constants interpolated between the supercell's own wave vectors, S66 has imaginary modes down to 0.56i THz, which are left out of any sum that meets them. At q = (1/2, 1/2, 0) in the conventional cell's reciprocal axes, interpolation gives 0.56i THz, and a supercell that holds that wave vector gives 0.51i THz. So the structure may distort when cold, and values that hang on the lowest modes are unsure. The potential has no spins, so magnetic order, its heat capacity and its coupling to the lattice are left out. In S66 83% of the rms force at 100 K isn't harmonic, so its values at that temperature and above are rough. No separate long-range electric term is added to the phonons, so the splitting of longitudinal from transverse optical modes is missing at Γ and rough near it. The Ca–O shell has no clear end, as the next distance after 2.753 Å is 2.847 Å. The Kr–O shell has no clear end, as the next distance after 4.369 Å is 4.461 Å. A shell ends at the widest gap in its distances that begins within 1.35 times the shortest. For loose contacts a small change of structure can move that end far, so their counts and means can't be compared between polymorphs. The Kr–O contacts stop at 4.369 Å, and the next is at 4.461 Å. The Ge–Kr contacts stop at 4.052 Å, and the next is at 4.991 Å. The Kr–Kr contacts stop at 4.308 Å, and the next is at 5.768 Å.

## Optical properties of Ca9Ge4Kr5O27 in polymorph S66

It is one ordered structure, in space group P1.

#### Set-up

The cell has 45 atoms, and these vectors in Å, which fix the axes x, y and z and all fractional coordinates: a₁ = (5.7472, -0.0067, -0.0629); a₂ = (-0.2373, 8.3145, -0.1265); a₃ = (-0.2578, -3.0324, 17.6026). The ground state is that of r²SCAN+rVV10 in VASP, at 600 eV on a 4×3×2 mesh, with 348 valence electrons. No Hubbard U is added. The spins are in the lowest collinear order that was found for a cell of 45 atoms, with opposed sublattices.

```
       N       E                     dE             d eps       ncg     rms          rms(c)
DAV:   1    -0.457505096862E+03   -0.45751E+03   -0.59673E-05 12888   0.348E-02    0.796E-03
DAV:   2    -0.457505097191E+03   -0.32954E-06   -0.71275E-06  9696   0.199E-02    0.805E-03
DAV:   3    -0.457505097509E+03   -0.31746E-06   -0.33184E-06  9448   0.116E-02    0.886E-03
DAV:   4    -0.457505097715E+03   -0.20616E-06   -0.19173E-06  9400   0.105E-02    0.105E-02
DAV:   5    -0.457505097634E+03    0.81018E-07   -0.16262E-06  9408   0.167E-02
   1 F= -.45750510E+03 E0= -.45750510E+03  d E =-.137095E-22  mag=     2.0000
```

Its density was then held while many empty bands were found on other meshes. ε₂ is the sum of the squared dipoles of all the vertical transitions at each energy, broadened by Gaussians of 0.1 eV, since tetrahedra need too much memory in so large a cell. This treats electrons and holes as independent, so it has no excitons, no local fields and no transitions that need a phonon. These are the optical run's main settings.

```
ENCUT = 600
NBANDS = 413
ISMEAR = 0
SIGMA = 0.1
ISPIN = 2
METAGGA = R2SCAN
LUSE_VDW = True
BPARAM = 11.95
CPARAM = 0.0093
ICHARG = 11
LOPTICS = True
OMEGAMAX = 120
NEDOS = 12001
CSHIFT = 1e-06
```

#### Convergence

On the 3×2×1 mesh VASP's real part begins with the static tensor:

```
  frequency dependent      REAL DIELECTRIC FUNCTION (independent particle, no local field effects) density-density
     E(ev)        X           Y           Z
    0.000000    3.243922    2.677629    2.569432
```

On the 4×3×1 mesh VASP's real part begins with the static tensor:

```
  frequency dependent      REAL DIELECTRIC FUNCTION (independent particle, no local field effects) density-density
     E(ev)        X           Y           Z
    0.000000    3.235617    2.675318    2.569501
```

| Mesh | Distinct points | Bands | Complete to (eV) | Least direct gap (eV) | ε₁(0) along x | Along y | Along z | Mean |
| --- | --- | --- | --- | --- | --- | --- | --- | --- |
| 3×2×1 | 4 | 416 | 23.12 | 0.825 | 3.244 | 2.677 | 2.569 | 2.830 |
| 4×3×1 | 7 | 416 | 23.03 | 0.828 | 3.234 | 2.675 | 2.569 | 2.826 |

A run is complete up to its top band's lowest level, measured from the valence top. VASP rounds the number of bands up to suit its processors, so two meshes can have unlike numbers. The finer mesh is the one used from here on. As a check, the static limit was also summed directly from the dipoles at the mesh's points, as ε = 1 + (8π e²/V) Σ w r²/ΔE, where r² is the squared dipole as a mean over x, y and z, with e² = 14.400 eV Å, V = 838.74 Å³ and w each point's weight with its spins. That gives 2.826, against 2.827 from VASP. Up to 21 eV, where both runs are complete, this sum is 2.668 on the coarser mesh and 2.664 on the finer. The table shows how this sum and the oscillator strengths build up with the transitions' energy.

| Up to (eV) | ε₁(0) so far | Electrons' worth of strength |
| --- | --- | --- |
| 1 | 1.034 | 0.02 |
| 2 | 1.240 | 0.21 |
| 3 | 1.280 | 0.36 |
| 4 | 1.310 | 0.56 |
| 5 | 1.319 | 0.69 |
| 6 | 1.373 | 1.72 |
| 7 | 1.479 | 4.49 |
| 8 | 1.648 | 10.34 |
| 10 | 1.931 | 24.32 |
| 12 | 2.163 | 41.23 |
| 14 | 2.343 | 59.64 |
| 16 | 2.489 | 79.58 |
| 18 | 2.577 | 94.97 |
| 20 | 2.642 | 109.03 |
| 22 | 2.682 | 119.85 |
| 24 | 2.711 | 128.95 |
| 26 | 2.733 | 137.44 |
| 28 | 2.775 | 156.23 |
| 30 | 2.808 | 172.92 |
| all | 2.826 | 185.63 |

A complete set of bands would give about the cell's 348 electrons, so 162 are missing, all in transitions above 23.03 eV. One electron's strength at the energy ΔE adds (4π e² ħ²/mV)/ΔE² = 1.64 eV²/ΔE² to the static permittivity. So the permittivity here is too low, by at most 162 × 1.64/23.03² = 0.50, and by less as far as those transitions lie higher.

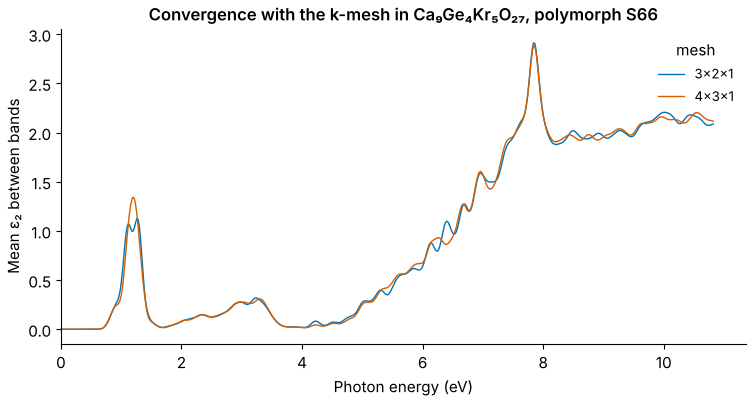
The mean ε₂ of transitions between bands on each k-mesh, as calculated, with no shift and no further smoothing.

#### The gap

The band edges were sought on the finer mesh and in a further run at the held density, at Γ and at the band edges' own points. These are VASP's levels in eV round the gap, where the edges and the least direct gap lie.

```
 spin component 2
 k-point     1 :       0.0000    0.3333    0.0000
  band No.  band energies     occupation
    172       0.7765      1.00000
    173       1.7496      1.00000
    174       2.5780      0.00000
    175       2.6158      0.00000
 spin component 1
 k-point     2 :       0.0000    0.0000    0.0000
  band No.  band energies     occupation
    174       0.8039      1.00000
    175       0.9840      1.00000
    176       2.1811      0.00000
    177       2.5444      0.00000
```

So r²SCAN+rVV10 has the valence top at (0, 0.333, 0), spin 2 and the conduction bottom at Γ, spin 1, and its gap is 2.1811 − 1.7496 = 0.431 eV. The least direct gap is 0.828 eV, at (0, 0.333, 0), spin 2.

A semilocal functional tends to make gaps too narrow, so the levels were calculated again in the hybrid HSE06. A gap needs fewer k-points than a spectrum does. It was run at 500 eV on a 3×2×1 mesh, with the band edges' own points added at no weight where the mesh lacks them. r²SCAN was run first with the same settings and no rVV10, to give the starting orbitals and a gap to compare with.

```
 spin component 1
 k-point     1 :       0.0000    0.0000    0.0000
  band No.  band energies     occupation
    174       0.8251      1.00000
    175       0.9890      1.00000
    176       2.1854      0.00000
    177       2.5381      0.00000
 k-point     2 :       0.3333    0.0000    0.0000
  band No.  band energies     occupation
    174       0.7089      1.00000
    175       1.0644      1.00000
    176       2.2054      0.00000
    177       2.5261      0.00000
 k-point     3 :       0.0000    0.5000    0.0000
  band No.  band energies     occupation
    174       0.7818      1.00000
    175       0.9862      1.00000
    176       2.1923      0.00000
    177       2.5381      0.00000
 k-point     4 :       0.3333    0.5000    0.0000
  band No.  band energies     occupation
    174       0.7113      1.00000
    175       1.0637      1.00000
    176       2.2076      0.00000
    177       2.5261      0.00000
 k-point     5 :       0.0000    0.3333    0.0000
  band No.  band energies     occupation
    174       0.7933      1.00000
    175       0.9868      1.00000
    176       2.1906      0.00000
    177       2.5381      0.00000
 spin component 2
 k-point     1 :       0.0000    0.0000    0.0000
  band No.  band energies     occupation
    172       0.8260      1.00000
    173       1.7442      1.00000
    174       2.5741      0.00000
    175       2.6157      0.00000
 k-point     2 :       0.3333    0.0000    0.0000
  band No.  band energies     occupation
    172       0.7143      1.00000
    173       1.6650      1.00000
    174       2.5681      0.00000
    175       2.6178      0.00000
 k-point     3 :       0.0000    0.5000    0.0000
  band No.  band energies     occupation
    172       0.7886      1.00000
    173       1.7626      1.00000
    174       2.5792      0.00000
    175       2.6197      0.00000
 k-point     4 :       0.3333    0.5000    0.0000
  band No.  band energies     occupation
    172       0.7147      1.00000
    173       1.6786      1.00000
    174       2.5746      0.00000
    175       2.6222      0.00000
 k-point     5 :       0.0000    0.3333    0.0000
  band No.  band energies     occupation
    172       0.7980      1.00000
    173       1.7580      1.00000
    174       2.5778      0.00000
    175       2.6186      0.00000
```

Its gap is 2.1854 − 1.7626 = 0.423 eV, and its least direct gap among these few points 0.817 eV. The hybrid then took these settings and cycles.

```
ENCUT = 500
NBANDS = 192
ISPIN = 2
GGA = PE
LHFCALC = True
HFSCREEN = 0.20787
PRECFOCK = Fast
```

```
       N       E                     dE             d eps       ncg     rms          rms(c)
DAV:   1    -0.356661899231E+03   -0.35666E+03   -0.50279E+00  6320   0.204E+01    0.559E+00
DAV:   2    -0.356773610974E+03   -0.11171E+00   -0.79596E-01  6080   0.382E+00    0.265E+00
DAV:   3    -0.356769379127E+03    0.42318E-02   -0.10010E-01  7040   0.154E+00    0.212E+00
DAV:   4    -0.356754032132E+03    0.15347E-01   -0.37426E-02  5536   0.754E-01    0.148E+00
DAV:   5    -0.356751210520E+03    0.28216E-02   -0.38332E-02  5056   0.403E-01    0.107E+00
DAV:   6    -0.356757129907E+03   -0.59194E-02   -0.44361E-02  3792   0.261E-01    0.982E-01
DAV:   7    -0.356761553948E+03   -0.44240E-02   -0.40539E-02  4288   0.377E-01    0.972E-01
DAV:   8    -0.356759062146E+03    0.24918E-02   -0.28386E-02  4688   0.455E-01    0.811E-01
DAV:   9    -0.356753724749E+03    0.53374E-02   -0.16507E-02  4896   0.418E-01    0.487E-01
DAV:  10    -0.356752608112E+03    0.11166E-02   -0.17607E-02  4304   0.271E-01    0.281E-01
DAV:  11    -0.356756502863E+03   -0.38948E-02   -0.24211E-02  3440   0.149E-01    0.477E-01
DAV:  12    -0.356759290092E+03   -0.27872E-02   -0.20905E-02  4080   0.255E-01    0.583E-01
DAV:  13    -0.356757443371E+03    0.18467E-02   -0.12419E-02  4384   0.320E-01    0.473E-01
DAV:  14    -0.356754716787E+03    0.27266E-02   -0.82864E-03  4752   0.272E-01    0.238E-01
DAV:  15    -0.356754557695E+03    0.15909E-03   -0.87594E-03  4192   0.158E-01    0.158E-01
DAV:  16    -0.356756292171E+03   -0.17345E-02   -0.10645E-02  2880   0.104E-01    0.319E-01
DAV:  17    -0.356757344052E+03   -0.10519E-02   -0.94256E-03  4080   0.169E-01    0.395E-01
DAV:  18    -0.356756530907E+03    0.81314E-03   -0.61118E-03  4224   0.208E-01    0.330E-01
DAV:  19    -0.356755261985E+03    0.12689E-02   -0.38732E-03  4496   0.183E-01    0.168E-01
DAV:  20    -0.356755198721E+03    0.63264E-04   -0.44323E-03  3856   0.114E-01
   1 F= -.35675520E+03 E0= -.35675520E+03  d E =-.151616E-15  mag=     2.0000
```

These are its levels at every point that was run.

```
 spin component 1
 k-point     1 :       0.0000    0.0000    0.0000
  band No.  band energies     occupation
    174       0.0777      1.00000
    175       0.0976      1.00000
    176       2.7163      0.00000
    177       3.2766      0.00000
 k-point     2 :       0.3333    0.0000    0.0000
  band No.  band energies     occupation
    174      -0.0251      1.00000
    175       0.1444      1.00000
    176       2.7436      0.00000
    177       3.2597      0.00000
 k-point     3 :       0.0000    0.5000    0.0000
  band No.  band energies     occupation
    174       0.0227      1.00000
    175       0.1021      1.00000
    176       2.7232      0.00000
    177       3.2765      0.00000
 k-point     4 :       0.3333    0.5000    0.0000
  band No.  band energies     occupation
    174      -0.0292      1.00000
    175       0.1502      1.00000
    176       2.7459      0.00000
    177       3.2596      0.00000
 k-point     5 :       0.0000    0.3333    0.0000
  band No.  band energies     occupation
    174       0.0374      1.00000
    175       0.1010      1.00000
    176       2.7215      0.00000
    177       3.2765      0.00000
 spin component 2
 k-point     1 :       0.0000    0.0000    0.0000
  band No.  band energies     occupation
    172       0.0961      1.00000
    173       1.3364      1.00000
    174       3.0938      0.00000
    175       3.2364      0.00000
 k-point     2 :       0.3333    0.0000    0.0000
  band No.  band energies     occupation
    172      -0.0240      1.00000
    173       1.2454      1.00000
    174       3.1331      0.00000
    175       3.2797      0.00000
 k-point     3 :       0.0000    0.5000    0.0000
  band No.  band energies     occupation
    172       0.0538      1.00000
    173       1.3530      1.00000
    174       3.0896      0.00000
    175       3.2450      0.00000
 k-point     4 :       0.3333    0.5000    0.0000
  band No.  band energies     occupation
    172      -0.0228      1.00000
    173       1.2598      1.00000
    174       3.1305      0.00000
    175       3.2923      0.00000
 k-point     5 :       0.0000    0.3333    0.0000
  band No.  band energies     occupation
    172       0.0646      1.00000
    173       1.3489      1.00000
    174       3.0906      0.00000
    175       3.2428      0.00000
```

The valence top lies at (0, 0.5, 0) in spin 2 and the conduction bottom at Γ in spin 1, so the gap is 2.7163 − 1.3530 = 1.363 eV. Among these points the least direct gap is 1.737 eV, at (0, 0.5, 0). At the same settings the hybrid thus changes the gap by +0.940 eV. Those settings, with no rVV10, a lower cutoff and fewer points, take the gap from r²SCAN+rVV10's 0.431 to 0.423 eV, which no error bar here covers. Against the gap of the spectrum's own bands, HSE06's lies 1.3633 − 0.4315 = 0.9318 eV higher. Moving all their empty levels up by that puts their least direct gap at 0.828 + 0.932 = 1.76 eV.

These are the gaps within each spin, from the levels of those two runs.

| Spin | r²SCAN (eV) | HSE06 (eV) | Change |
| --- | --- | --- | --- |
| 1 | 1.121 | 2.566 | +1.445 |
| 2 | 0.805 | 1.737 | +0.932 |

So one shift doesn't suit every transition. The table of error bars also has the values with all of them moved by 1.445 eV, which shows what that could do to the permittivity and index, and doesn't apply to the edge.

Spin–orbit coupling was left out, since no p, d or f shell of arsenic or a heavier element makes up 5% of either band edge.

#### Which transitions are allowed

A transition's oscillator strength along an axis is f = ΔE |r|² / (ħ²/2m), with r the dipole between its two states, read from VASP's file WAVEDER. It is added up over degenerate levels, for one spin. ħ²/2m is 3.810 eV Å². Here and below, physical constants are CODATA's. V1 is the highest filled band and C1 the lowest empty one. Here a transition counts as allowed if f reaches 0.05 along some axis, as forbidden if it stays under 0.001, and as weak in between. These are the lowest at the points of the further run, among those from at most the 11 highest filled bands to at most the 7 lowest empty ones, with r²SCAN+rVV10's own energies.

At (0, 0.333, 0):

| ΔE (eV) | Spin | From | To | r² along x, y, z (Å²) | f along x | f along y | f along z | Kind |
| --- | --- | --- | --- | --- | --- | --- | --- | --- |
| 0.828 | 2 | V1 (O p 96%) | C1 (O p 97%) | 0.0662, 0.0585, 0.0312 | 0.0144 | 0.0127 | 0.0068 | weak |
| 0.866 | 2 | V1 (O p 96%) | C2 (O p 96%) | 0.0001, 0.0145, 0.0041 | 0.0000 | 0.0033 | 0.0009 | weak |
| 0.937 | 2 | V1 (O p 96%) | C3 (O p 96%) | 0.0545, 0.0215, 0.0088 | 0.0134 | 0.0053 | 0.0022 | weak |
| 1.114 | 2 | V1 (O p 96%) | C4 (O p 97%) | 2.0860, 0.1345, 0.1109 | 0.6102 | 0.0394 | 0.0324 | allowed |
| 1.205 | 1 | V1 (O p 97%) | C1 (O p 96%) | 0.0001, 0.0000, 0.0007 | 0.0000 | 0.0000 | 0.0002 | forbidden |
| 1.345 | 2 | V1 (O p 96%) | C5 (O p 96%) | 0.0001, 0.0018, 0.0000 | 0.0000 | 0.0006 | 0.0000 | forbidden |
| 1.415 | 1 | V2 (O p 96%) | C1 (O p 96%) | 0.0044, 0.0011, 0.0299 | 0.0016 | 0.0004 | 0.0111 | weak |
| 1.487 | 1 | V3 (O p 96%) | C1 (O p 96%) | 0.0008, 0.0030, 0.0104 | 0.0003 | 0.0012 | 0.0041 | weak |
| 1.563 | 1 | V1 (O p 97%) | C2 (O p 97%) | 0.0001, 0.0001, 0.0001 | 0.0000 | 0.0000 | 0.0001 | forbidden |
| 1.590 | 1 | V1 (O p 97%) | C3 (O p 97%) | 0.0001, 0.0001, 0.0000 | 0.0000 | 0.0000 | 0.0000 | forbidden |
| 1.720 | 1 | V4 (O p 94%) | C1 (O p 96%) | 0.0005, 0.0003, 0.0049 | 0.0002 | 0.0001 | 0.0022 | weak |
| 1.773 | 1 | V2 (O p 96%) | C2 (O p 97%) | 0.0001, 0.0000, 0.0000 | 0.0001 | 0.0000 | 0.0000 | forbidden |

At Γ:

| ΔE (eV) | Spin | From | To | r² along x, y, z (Å²) | f along x | f along y | f along z | Kind |
| --- | --- | --- | --- | --- | --- | --- | --- | --- |
| 0.839 | 2 | V1 (O p 95%) | C1 (O p 97%) | 0.0356, 0.0553, 0.0309 | 0.0078 | 0.0122 | 0.0068 | weak |
| 0.877 | 2 | V1 (O p 95%) | C2 (O p 96%) | 0.0000, 0.0080, 0.0067 | 0.0000 | 0.0018 | 0.0015 | weak |
| 0.955 | 2 | V1 (O p 95%) | C3 (O p 96%) | 0.0430, 0.0030, 0.0118 | 0.0108 | 0.0008 | 0.0029 | weak |
| 1.129 | 2 | V1 (O p 95%) | C4 (O p 97%) | 2.0885, 0.1006, 0.1088 | 0.6190 | 0.0298 | 0.0323 | allowed |
| 1.197 | 1 | V1 (O p 97%) | C1 (O p 96%) | 0.0001, 0.0000, 0.0004 | 0.0000 | 0.0000 | 0.0001 | forbidden |
| 1.358 | 2 | V1 (O p 95%) | C5 (O p 96%) | 0.0000, 0.0025, 0.0000 | 0.0000 | 0.0009 | 0.0000 | forbidden |
| 1.377 | 1 | V2 (O p 96%) | C1 (O p 96%) | 0.0090, 0.0017, 0.0162 | 0.0032 | 0.0006 | 0.0059 | weak |
| 1.503 | 1 | V3 (O p 95%) | C1 (O p 96%) | 0.0015, 0.0006, 0.0222 | 0.0006 | 0.0002 | 0.0087 | weak |
| 1.560 | 1 | V1 (O p 97%) | C2 (O p 97%) | 0.0001, 0.0002, 0.0000 | 0.0000 | 0.0001 | 0.0000 | forbidden |
| 1.589 | 1 | V1 (O p 97%) | C3 (O p 97%) | 0.0000, 0.0000, 0.0001 | 0.0000 | 0.0000 | 0.0000 | forbidden |
| 1.648 | 1 | V4 (O p 93%) | C1 (O p 96%) | 0.0007, 0.0006, 0.0040 | 0.0003 | 0.0003 | 0.0017 | weak |
| 1.690 | 1 | V5 (O p 95%) | C1 (O p 96%) | 0.0015, 0.0009, 0.0084 | 0.0007 | 0.0004 | 0.0037 | weak |

The lowest transition, at (0, 0.333, 0), goes from O p 96% to O p 97%. It is weak, with f = 0.014 along x. The lowest allowed one at the points listed lies 0.286 eV higher, at (0, 0.333, 0).

#### The spectrum

These are rows of VASP's imaginary part, every 0.1 eV and then every 0.5, on the 4×3×1 mesh, from just under the gap, before any shift.

```
  frequency dependent IMAGINARY DIELECTRIC FUNCTION (independent particle, no local field effects) density-density
     E(ev)      X         Y         Z
    0.600000    0.000272    0.000317    0.000172
    0.700000    0.010673    0.015643    0.008613
    0.800000    0.082059    0.145760    0.081823
    0.900000    0.264937    0.287187    0.163245
    1.000000    0.795728    0.157156    0.095846
    1.100000    2.478143    0.176817    0.148588
    1.200000    3.436814    0.296057    0.262257
    1.300000    2.288452    0.253126    0.232061
    1.400000    0.641045    0.110319    0.149684
    1.500000    0.085701    0.033530    0.137541
    1.600000    0.024047    0.009565    0.071587
    1.700000    0.016160    0.005639    0.031157
    1.800000    0.035299    0.010291    0.050055
    1.900000    0.062826    0.025369    0.073828
    2.000000    0.103050    0.038738    0.108645
    2.100000    0.106640    0.045541    0.127255
    2.200000    0.155679    0.058857    0.121958
    2.300000    0.239473    0.073800    0.120768
    2.400000    0.221983    0.066481    0.121428
    2.500000    0.168862    0.060186    0.144360
    2.600000    0.209313    0.065107    0.155467
    2.700000    0.295300    0.061111    0.145762
    2.800000    0.415297    0.052110    0.146057
    2.900000    0.582954    0.050885    0.140518
    3.000000    0.624746    0.053932    0.144483
    3.100000    0.607331    0.051271    0.138818
    3.200000    0.635245    0.058484    0.121788
    3.300000    0.712570    0.069373    0.143878
    3.400000    0.521594    0.061192    0.157860
    3.500000    0.241717    0.049011    0.132476
    3.600000    0.073087    0.032579    0.088252
    3.700000    0.024394    0.018747    0.044995
    3.800000    0.014422    0.012660    0.041856
    3.900000    0.010643    0.011217    0.042066
    4.000000    0.008496    0.009899    0.034032
    4.100000    0.028734    0.007757    0.022034
    4.200000    0.097902    0.009291    0.019086
    4.300000    0.080346    0.009209    0.014418
    4.400000    0.058454    0.031018    0.019802
    4.500000    0.072013    0.073550    0.038077
    4.600000    0.063871    0.055529    0.046102
    4.700000    0.078467    0.068968    0.078423
    4.800000    0.099651    0.112487    0.113690
    4.900000    0.167131    0.153009    0.132237
    5.000000    0.325073    0.245584    0.177719
    5.100000    0.337519    0.263030    0.219586
    5.200000    0.314268    0.310011    0.282084
    5.300000    0.325325    0.502371    0.355252
    5.400000    0.365154    0.542639    0.350654
    5.500000    0.484275    0.566073    0.372998
    5.600000    0.524232    0.697074    0.448669
    5.700000    0.487286    0.686118    0.527990
    5.800000    0.585579    0.657426    0.608416
    5.900000    0.717617    0.713242    0.560786
    6.000000    0.636817    0.800147    0.589347
    6.100000    0.703969    1.013400    0.761789
    6.200000    0.782203    1.104645    0.836119
    6.300000    0.822401    1.193091    0.750433
    6.400000    0.871204    1.084365    0.638330
    6.500000    0.868938    1.364308    0.582449
    6.600000    1.014032    1.727436    0.701364
    6.700000    1.184770    1.698121    0.911174
    6.800000    1.216761    1.439963    1.023079
    6.900000    1.228219    2.183646    1.155279
    7.000000    1.351228    2.091541    1.281121
    7.100000    1.477782    1.488739    1.313530
    7.200000    1.609993    1.449238    1.384833
    7.300000    1.792974    1.638267    1.720739
    7.400000    1.934380    1.857317    1.990098
    7.500000    1.935086    1.994439    1.953324
    7.600000    1.912794    2.157548    2.080506
    7.700000    2.207759    2.251018    2.176891
    7.800000    3.918988    2.253669    1.985832
    7.900000    3.862094    2.312769    1.994015
    8.000000    2.306391    2.240098    1.962909
    8.100000    2.041218    2.067600    1.808033
    8.200000    2.016116    1.952203    1.745972
    8.300000    2.091772    1.940080    1.768021
    8.400000    2.153516    1.917841    1.838231
    8.500000    2.173449    1.896126    1.805447
    8.600000    2.124757    1.886571    1.756620
    8.700000    2.165776    1.936262    1.763492
    8.800000    2.109219    1.945478    1.848886
    8.900000    2.019709    1.888567    1.880372
    9.000000    2.118866    1.874197    1.870476
    9.100000    2.172412    1.898145    1.885711
    9.200000    2.181171    1.921316    1.960157
    9.300000    2.215175    1.961204    1.927277
    9.400000    2.183562    1.993504    1.794114
    9.500000    2.238325    1.954072    1.789622
    9.600000    2.347101    1.976275    1.916288
    9.700000    2.221646    2.029146    2.015255
    9.800000    2.203659    2.074892    2.028554
    9.900000    2.268977    2.122202    2.037167
   10.000000    2.215598    2.239408    2.005399
   10.100000    2.141392    2.325464    1.933921
   10.200000    2.131915    2.347450    1.905631
   10.300000    2.102800    2.240656    1.974091
   10.400000    2.134663    2.225752    2.001055
   10.500000    2.252762    2.282301    2.044881
   10.600000    2.342674    2.198383    2.021113
   10.700000    2.312768    2.082440    2.012772
   10.800000    2.301410    2.030230    2.034796
   11.000000    2.025577    1.858895    1.953228
   11.500000    1.868271    1.811504    1.867207
   12.000000    1.688630    1.937114    1.803633
   12.500000    1.799478    1.874305    1.813328
   13.000000    1.957106    2.032186    1.945906
   13.500000    1.783675    1.812057    1.485750
   14.000000    1.796052    1.729684    1.641138
   14.500000    1.862938    1.756772    1.608135
   15.000000    1.657330    1.660071    1.638730
   15.500000    1.786980    2.221521    2.607532
   16.000000    1.289519    1.564343    1.406238
   16.500000    1.181425    1.387867    1.236372
   17.000000    1.108292    1.195615    1.076308
   17.500000    1.000229    1.103941    1.020496
   18.000000    0.927698    1.068857    1.077180
   18.500000    0.932406    1.075871    0.951732
   19.000000    0.968126    0.986178    0.979268
   19.500000    0.987917    0.922313    0.935986
   20.000000    0.889351    0.760538    0.846296
   20.500000    0.776117    0.651621    0.742091
   21.000000    0.697868    0.620812    0.635888
   21.500000    0.596325    0.563159    0.602342
   22.000000    0.594595    0.566118    0.574458
   22.500000    0.545614    0.502761    0.502825
   23.000000    0.527215    0.493787    0.497606
```

Every transition under 30 eV was moved up by the 0.932 eV that brings the gap to HSE06's, with its dipole kept, and ε₁ was found again. That takes the mean static permittivity from 2.83 to 2.58, with principal values from 2.40 to 2.86.

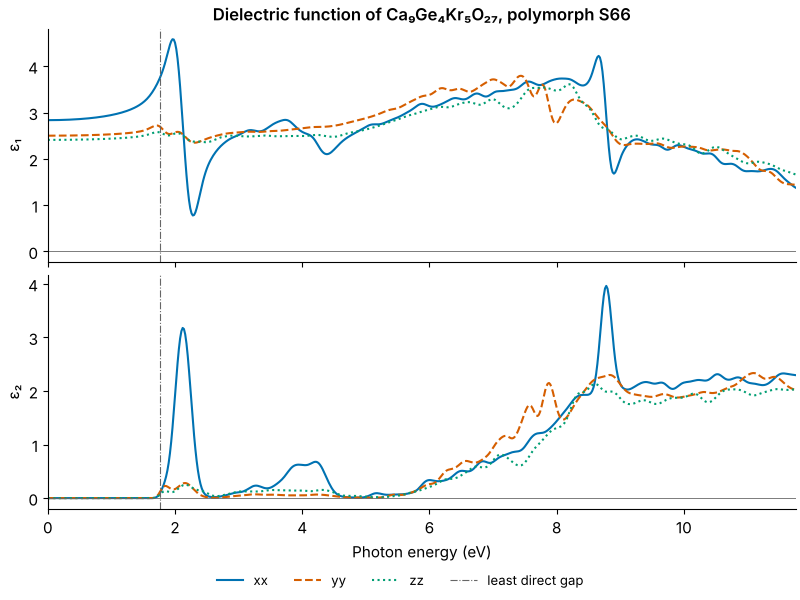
The real (top) and imaginary (bottom) diagonal parts of the dielectric tensor from independent transitions in r²SCAN+rVV10, moved up by 0.93 eV to HSE06's gap, smoothed by 0.05 eV.

The table gives the tensor that results, in the axes above, each value as a mean over 0.02 eV. The complex index is n + ik = √ε, the absorption coefficient is α = 4πk/λ, and the reflectance face on is |(√ε − 1)/(√ε + 1)|². In the table n, k and α are those of the mean of the tensor's diagonal, and R is the mean over its three principal polarisations.

| Energy (eV) | ε₁ xx | ε₁ yy | ε₁ zz | ε₁ xy | ε₁ xz | ε₁ yz | ε₂ xx | ε₂ yy | ε₂ zz | ε₂ xy | ε₂ xz | ε₂ yz | n | k | α (1/µm) | R (%) |
| --- | --- | --- | --- | --- | --- | --- | --- | --- | --- | --- | --- | --- | --- | --- | --- | --- |
| 0.0 | 2.84 | 2.50 | 2.41 | -0.07 | -0.06 | 0.03 | 0.00 | 0.00 | 0.00 | 0.00 | 0.00 | 0.00 | 1.607 | 0.000 | 0.00 | 5.4 |
| 0.5 | 2.86 | 2.51 | 2.42 | -0.08 | -0.07 | 0.03 | 0.00 | 0.00 | 0.00 | 0.00 | 0.00 | 0.00 | 1.610 | 0.000 | 0.00 | 5.5 |
| 0.8 | 2.90 | 2.52 | 2.43 | -0.08 | -0.07 | 0.03 | 0.00 | 0.00 | 0.00 | 0.00 | 0.00 | 0.00 | 1.617 | 0.000 | 0.00 | 5.6 |
| 0.9 | 2.92 | 2.52 | 2.43 | -0.09 | -0.08 | 0.04 | 0.00 | 0.00 | 0.00 | 0.00 | 0.00 | 0.00 | 1.620 | 0.000 | 0.00 | 5.6 |
| 1.0 | 2.95 | 2.53 | 2.44 | -0.09 | -0.08 | 0.04 | 0.00 | 0.00 | 0.00 | 0.00 | 0.00 | 0.00 | 1.624 | 0.000 | 0.00 | 5.6 |
| 1.1 | 2.98 | 2.54 | 2.44 | -0.10 | -0.09 | 0.04 | 0.00 | 0.00 | 0.00 | 0.00 | 0.00 | 0.00 | 1.629 | 0.000 | 0.00 | 5.7 |
| 1.2 | 3.01 | 2.55 | 2.45 | -0.11 | -0.10 | 0.05 | 0.00 | 0.00 | 0.00 | 0.00 | 0.00 | 0.00 | 1.634 | 0.000 | 0.00 | 5.8 |
| 1.3 | 3.06 | 2.56 | 2.46 | -0.12 | -0.11 | 0.05 | 0.00 | 0.00 | 0.00 | 0.00 | 0.00 | 0.00 | 1.642 | 0.000 | 0.00 | 5.9 |
| 1.4 | 3.13 | 2.58 | 2.48 | -0.13 | -0.12 | 0.07 | 0.00 | 0.00 | 0.00 | 0.00 | 0.00 | 0.00 | 1.651 | 0.000 | 0.00 | 6.0 |
| 1.5 | 3.21 | 2.61 | 2.50 | -0.14 | -0.13 | 0.08 | 0.00 | 0.00 | 0.00 | 0.00 | 0.00 | 0.00 | 1.665 | 0.000 | 0.00 | 6.2 |
| 1.6 | 3.35 | 2.66 | 2.53 | -0.16 | -0.15 | 0.12 | 0.00 | 0.00 | 0.00 | 0.00 | 0.00 | 0.00 | 1.687 | 0.000 | 0.00 | 6.5 |
| 1.7 | 3.56 | 2.74 | 2.59 | -0.21 | -0.20 | 0.18 | 0.00 | 0.00 | 0.00 | 0.00 | 0.00 | 0.00 | 1.721 | 0.000 | 0.00 | 7.0 |
| 1.8 | 3.86 | 2.66 | 2.55 | -0.33 | -0.31 | 0.12 | 0.19 | 0.27 | 0.15 | 0.02 | 0.00 | 0.20 | 1.740 | 0.059 | 1.07 | 7.3 |
| 1.9 | 4.36 | 2.50 | 2.48 | -0.48 | -0.44 | 0.01 | 0.52 | 0.20 | 0.11 | -0.07 | -0.08 | 0.14 | 1.767 | 0.079 | 1.51 | 7.6 |
| 2.0 | 4.77 | 2.59 | 2.56 | -0.66 | -0.60 | 0.08 | 1.90 | 0.15 | 0.12 | -0.42 | -0.41 | 0.12 | 1.828 | 0.197 | 3.99 | 8.8 |
| 2.1 | 3.27 | 2.57 | 2.54 | -0.31 | -0.27 | 0.06 | 3.38 | 0.27 | 0.24 | -0.93 | -0.88 | 0.25 | 1.714 | 0.377 | 8.03 | 9.8 |
| 2.2 | 1.13 | 2.41 | 2.41 | 0.36 | 0.35 | -0.11 | 2.81 | 0.29 | 0.26 | -0.88 | -0.83 | 0.27 | 1.458 | 0.384 | 8.55 | 10.1 |
| 2.3 | 0.65 | 2.33 | 2.36 | 0.60 | 0.59 | -0.19 | 1.05 | 0.15 | 0.16 | -0.38 | -0.36 | 0.14 | 1.345 | 0.169 | 3.93 | 7.8 |
| 2.4 | 1.31 | 2.38 | 2.38 | 0.44 | 0.44 | -0.16 | 0.17 | 0.05 | 0.15 | -0.07 | -0.04 | 0.05 | 1.423 | 0.043 | 1.05 | 3.6 |
| 2.5 | 1.82 | 2.44 | 2.35 | 0.29 | 0.27 | -0.12 | 0.03 | 0.01 | 0.10 | 0.00 | 0.02 | 0.02 | 1.484 | 0.016 | 0.41 | 3.9 |
| 2.6 | 2.08 | 2.48 | 2.39 | 0.21 | 0.19 | -0.10 | 0.02 | 0.01 | 0.04 | 0.00 | 0.01 | 0.01 | 1.523 | 0.006 | 0.17 | 4.3 |
| 2.7 | 2.26 | 2.52 | 2.46 | 0.17 | 0.16 | -0.08 | 0.03 | 0.01 | 0.04 | 0.00 | 0.00 | 0.01 | 1.553 | 0.008 | 0.21 | 4.7 |
| 2.8 | 2.38 | 2.55 | 2.49 | 0.15 | 0.16 | -0.07 | 0.05 | 0.02 | 0.07 | 0.01 | 0.00 | 0.01 | 1.572 | 0.015 | 0.42 | 4.9 |
| 2.9 | 2.46 | 2.56 | 2.51 | 0.13 | 0.15 | -0.06 | 0.09 | 0.04 | 0.10 | 0.03 | 0.04 | 0.01 | 1.584 | 0.023 | 0.68 | 5.1 |
| 3.0 | 2.51 | 2.57 | 2.49 | 0.10 | 0.11 | -0.07 | 0.11 | 0.04 | 0.13 | 0.03 | 0.05 | 0.02 | 1.589 | 0.029 | 0.89 | 5.2 |
| 3.1 | 2.59 | 2.59 | 2.48 | 0.09 | 0.10 | -0.08 | 0.13 | 0.05 | 0.12 | 0.03 | 0.06 | 0.01 | 1.598 | 0.032 | 1.01 | 5.3 |
| 3.2 | 2.63 | 2.59 | 2.48 | 0.07 | 0.06 | -0.08 | 0.22 | 0.07 | 0.12 | 0.03 | 0.08 | -0.01 | 1.603 | 0.043 | 1.38 | 5.4 |
| 3.3 | 2.59 | 2.58 | 2.49 | 0.06 | 0.02 | -0.06 | 0.24 | 0.07 | 0.12 | 0.03 | 0.05 | -0.03 | 1.598 | 0.045 | 1.51 | 5.3 |
| 3.4 | 2.61 | 2.59 | 2.51 | 0.05 | 0.02 | -0.05 | 0.18 | 0.06 | 0.13 | 0.02 | 0.02 | -0.02 | 1.603 | 0.039 | 1.35 | 5.4 |
| 3.5 | 2.71 | 2.60 | 2.49 | 0.05 | 0.03 | -0.04 | 0.19 | 0.06 | 0.16 | 0.02 | 0.02 | -0.02 | 1.614 | 0.042 | 1.48 | 5.5 |
| 3.6 | 2.79 | 2.60 | 2.49 | 0.05 | 0.01 | -0.04 | 0.26 | 0.06 | 0.15 | 0.01 | 0.03 | -0.02 | 1.622 | 0.049 | 1.78 | 5.7 |
| 3.7 | 2.84 | 2.61 | 2.49 | 0.04 | -0.02 | -0.04 | 0.36 | 0.05 | 0.15 | 0.01 | 0.00 | -0.02 | 1.628 | 0.058 | 2.16 | 5.8 |
| 3.8 | 2.83 | 2.63 | 2.49 | 0.05 | 0.00 | -0.03 | 0.54 | 0.05 | 0.14 | 0.01 | -0.05 | -0.02 | 1.630 | 0.075 | 2.88 | 5.9 |
| 3.9 | 2.68 | 2.65 | 2.50 | 0.06 | 0.05 | -0.03 | 0.63 | 0.05 | 0.14 | 0.02 | -0.04 | -0.03 | 1.617 | 0.085 | 3.35 | 5.8 |
| 4.0 | 2.57 | 2.66 | 2.49 | 0.05 | 0.06 | -0.02 | 0.62 | 0.05 | 0.14 | 0.04 | -0.01 | -0.03 | 1.607 | 0.085 | 3.44 | 5.6 |
| 4.1 | 2.53 | 2.68 | 2.50 | 0.03 | 0.05 | 0.00 | 0.61 | 0.05 | 0.13 | 0.04 | 0.02 | -0.02 | 1.605 | 0.082 | 3.42 | 5.6 |
| 4.2 | 2.42 | 2.69 | 2.52 | 0.02 | 0.04 | 0.00 | 0.70 | 0.07 | 0.14 | 0.04 | 0.02 | -0.01 | 1.598 | 0.094 | 4.02 | 5.6 |
| 4.3 | 2.16 | 2.69 | 2.51 | 0.00 | 0.01 | 0.00 | 0.61 | 0.07 | 0.16 | 0.04 | 0.03 | 0.00 | 1.568 | 0.089 | 3.86 | 5.2 |
| 4.4 | 2.08 | 2.70 | 2.48 | -0.01 | 0.00 | -0.01 | 0.32 | 0.05 | 0.14 | 0.02 | 0.00 | 0.01 | 1.556 | 0.056 | 2.49 | 4.8 |
| 4.5 | 2.19 | 2.71 | 2.47 | 0.00 | 0.02 | -0.03 | 0.11 | 0.04 | 0.11 | 0.00 | -0.02 | 0.01 | 1.568 | 0.027 | 1.23 | 4.9 |
| 4.6 | 2.35 | 2.74 | 2.50 | 0.00 | 0.03 | -0.03 | 0.03 | 0.02 | 0.05 | 0.00 | -0.01 | 0.00 | 1.590 | 0.011 | 0.53 | 5.2 |
| 4.7 | 2.46 | 2.77 | 2.55 | 0.00 | 0.02 | -0.03 | 0.02 | 0.01 | 0.04 | 0.00 | 0.00 | 0.00 | 1.610 | 0.007 | 0.35 | 5.5 |
| 4.8 | 2.54 | 2.81 | 2.58 | 0.00 | 0.02 | -0.02 | 0.01 | 0.01 | 0.04 | 0.00 | 0.00 | 0.00 | 1.625 | 0.007 | 0.33 | 5.7 |
| 4.9 | 2.61 | 2.84 | 2.60 | 0.00 | 0.02 | -0.02 | 0.01 | 0.01 | 0.04 | 0.00 | 0.00 | 0.00 | 1.638 | 0.006 | 0.28 | 5.9 |
| 5.0 | 2.69 | 2.88 | 2.63 | 0.00 | 0.01 | -0.02 | 0.02 | 0.01 | 0.03 | 0.00 | 0.00 | 0.00 | 1.653 | 0.005 | 0.25 | 6.1 |
| 5.1 | 2.75 | 2.92 | 2.67 | 0.00 | 0.01 | -0.02 | 0.08 | 0.01 | 0.02 | -0.01 | -0.02 | 0.00 | 1.668 | 0.011 | 0.55 | 6.3 |
| 5.2 | 2.74 | 2.96 | 2.71 | 0.02 | 0.03 | -0.03 | 0.10 | 0.01 | 0.02 | -0.01 | -0.02 | 0.00 | 1.674 | 0.012 | 0.64 | 6.4 |
| 5.3 | 2.78 | 3.03 | 2.76 | 0.03 | 0.03 | -0.03 | 0.06 | 0.02 | 0.02 | 0.00 | -0.01 | 0.00 | 1.690 | 0.009 | 0.51 | 6.6 |
| 5.4 | 2.84 | 3.07 | 2.81 | 0.02 | 0.03 | -0.02 | 0.06 | 0.06 | 0.03 | 0.01 | -0.02 | 0.00 | 1.705 | 0.016 | 0.85 | 6.8 |
| 5.5 | 2.89 | 3.09 | 2.85 | 0.01 | 0.04 | -0.02 | 0.07 | 0.06 | 0.04 | 0.01 | -0.02 | 0.01 | 1.715 | 0.017 | 0.95 | 6.9 |
| 5.6 | 2.96 | 3.16 | 2.91 | 0.02 | 0.04 | -0.04 | 0.07 | 0.06 | 0.06 | 0.01 | -0.01 | 0.01 | 1.735 | 0.018 | 1.05 | 7.2 |
| 5.7 | 3.04 | 3.23 | 2.95 | 0.01 | 0.04 | -0.05 | 0.09 | 0.10 | 0.11 | 0.01 | -0.02 | 0.00 | 1.753 | 0.028 | 1.64 | 7.5 |
| 5.8 | 3.15 | 3.30 | 2.98 | 0.02 | 0.06 | -0.04 | 0.13 | 0.14 | 0.12 | 0.00 | -0.02 | -0.02 | 1.773 | 0.037 | 2.18 | 7.8 |
| 5.9 | 3.21 | 3.37 | 3.03 | 0.02 | 0.05 | -0.02 | 0.28 | 0.22 | 0.17 | 0.02 | 0.01 | -0.01 | 1.790 | 0.062 | 3.72 | 8.1 |
| 6.0 | 3.13 | 3.37 | 3.07 | 0.01 | 0.03 | -0.03 | 0.35 | 0.27 | 0.21 | 0.02 | -0.01 | 0.02 | 1.787 | 0.077 | 4.66 | 8.0 |
| 6.1 | 3.13 | 3.46 | 3.11 | 0.01 | 0.07 | -0.07 | 0.31 | 0.28 | 0.25 | 0.01 | -0.01 | 0.02 | 1.800 | 0.078 | 4.84 | 8.2 |
| 6.2 | 3.19 | 3.55 | 3.13 | 0.03 | 0.07 | -0.09 | 0.32 | 0.44 | 0.33 | 0.01 | 0.03 | -0.02 | 1.817 | 0.101 | 6.32 | 8.5 |
| 6.3 | 3.26 | 3.47 | 3.10 | 0.02 | 0.04 | -0.06 | 0.35 | 0.54 | 0.36 | 0.03 | 0.03 | -0.07 | 1.814 | 0.115 | 7.32 | 8.5 |
| 6.4 | 3.33 | 3.49 | 3.15 | 0.02 | 0.05 | -0.02 | 0.45 | 0.55 | 0.36 | 0.03 | 0.03 | -0.05 | 1.827 | 0.124 | 8.04 | 8.7 |
| 6.5 | 3.28 | 3.52 | 3.20 | 0.01 | 0.05 | -0.04 | 0.52 | 0.66 | 0.42 | 0.06 | 0.06 | -0.04 | 1.833 | 0.147 | 9.67 | 8.9 |
| 6.6 | 3.29 | 3.43 | 3.23 | -0.04 | 0.01 | -0.02 | 0.49 | 0.70 | 0.50 | 0.02 | 0.05 | -0.05 | 1.828 | 0.154 | 10.30 | 8.9 |
| 6.7 | 3.41 | 3.47 | 3.21 | 0.03 | 0.01 | -0.02 | 0.54 | 0.65 | 0.60 | -0.03 | 0.04 | -0.05 | 1.841 | 0.161 | 10.96 | 9.1 |
| 6.8 | 3.40 | 3.58 | 3.15 | 0.05 | -0.01 | -0.01 | 0.70 | 0.69 | 0.58 | 0.06 | 0.04 | -0.07 | 1.846 | 0.178 | 12.25 | 9.2 |
| 6.9 | 3.32 | 3.65 | 3.23 | -0.01 | -0.04 | 0.04 | 0.67 | 0.77 | 0.57 | 0.05 | 0.01 | -0.05 | 1.853 | 0.181 | 12.62 | 9.3 |
| 7.0 | 3.44 | 3.74 | 3.31 | 0.02 | -0.01 | 0.05 | 0.66 | 0.94 | 0.70 | 0.07 | -0.05 | 0.00 | 1.881 | 0.204 | 14.44 | 9.8 |
| 7.1 | 3.46 | 3.67 | 3.20 | -0.02 | 0.06 | 0.02 | 0.77 | 1.10 | 0.84 | 0.10 | -0.04 | 0.04 | 1.871 | 0.241 | 17.37 | 9.8 |
| 7.2 | 3.47 | 3.57 | 3.09 | -0.06 | 0.08 | -0.02 | 0.81 | 1.20 | 0.78 | 0.11 | 0.01 | 0.04 | 1.855 | 0.251 | 18.30 | 9.7 |
| 7.3 | 3.49 | 3.58 | 3.10 | -0.12 | 0.05 | -0.02 | 0.86 | 1.06 | 0.68 | 0.05 | 0.06 | 0.01 | 1.856 | 0.234 | 17.29 | 9.6 |
| 7.4 | 3.52 | 3.81 | 3.22 | -0.09 | -0.01 | 0.00 | 0.86 | 1.27 | 0.59 | -0.02 | 0.04 | 0.02 | 1.891 | 0.240 | 18.00 | 10.1 |
| 7.5 | 3.66 | 3.79 | 3.43 | 0.03 | -0.01 | 0.01 | 0.95 | 1.60 | 0.64 | 0.02 | -0.01 | 0.11 | 1.925 | 0.276 | 21.00 | 10.9 |
| 7.6 | 3.67 | 3.35 | 3.54 | -0.09 | 0.01 | -0.14 | 1.14 | 1.82 | 0.85 | 0.16 | -0.04 | 0.14 | 1.906 | 0.333 | 25.66 | 11.1 |
| 7.7 | 3.59 | 3.41 | 3.53 | -0.17 | 0.06 | -0.18 | 1.22 | 1.39 | 0.99 | 0.02 | -0.05 | 0.00 | 1.899 | 0.316 | 24.66 | 10.7 |
| 7.8 | 3.61 | 3.71 | 3.55 | -0.10 | 0.09 | -0.12 | 1.21 | 1.95 | 1.11 | 0.03 | -0.01 | 0.01 | 1.939 | 0.367 | 29.02 | 11.6 |
| 7.9 | 3.69 | 2.97 | 3.51 | -0.22 | 0.09 | -0.19 | 1.31 | 2.25 | 1.25 | 0.03 | 0.01 | 0.03 | 1.889 | 0.424 | 33.95 | 11.7 |
| 8.0 | 3.73 | 2.69 | 3.46 | -0.19 | 0.12 | -0.23 | 1.43 | 1.63 | 1.31 | -0.13 | 0.01 | -0.04 | 1.857 | 0.393 | 31.86 | 10.8 |
| 8.1 | 3.73 | 3.04 | 3.52 | -0.09 | 0.16 | -0.25 | 1.58 | 1.42 | 1.34 | -0.11 | 0.08 | -0.10 | 1.892 | 0.383 | 31.43 | 11.0 |
| 8.2 | 3.73 | 3.26 | 3.65 | -0.07 | 0.13 | -0.27 | 1.73 | 1.57 | 1.58 | -0.09 | 0.17 | -0.21 | 1.930 | 0.422 | 35.06 | 11.9 |
| 8.3 | 3.65 | 3.29 | 3.47 | -0.07 | 0.01 | -0.16 | 1.89 | 1.79 | 1.94 | -0.05 | 0.23 | -0.39 | 1.925 | 0.487 | 40.99 | 12.4 |
| 8.4 | 3.57 | 3.23 | 3.20 | -0.09 | -0.07 | 0.09 | 1.93 | 1.94 | 1.97 | -0.04 | 0.14 | -0.31 | 1.896 | 0.513 | 43.69 | 12.4 |
| 8.5 | 3.62 | 3.15 | 3.13 | -0.18 | -0.02 | 0.01 | 1.92 | 2.11 | 2.04 | -0.01 | 0.11 | -0.12 | 1.894 | 0.534 | 45.98 | 12.6 |
| 8.6 | 4.02 | 2.98 | 2.90 | -0.31 | -0.08 | -0.10 | 2.02 | 2.23 | 2.17 | -0.10 | 0.18 | -0.24 | 1.902 | 0.562 | 49.02 | 13.0 |
| 8.7 | 4.42 | 2.81 | 2.66 | -0.39 | -0.21 | 0.02 | 3.30 | 2.26 | 2.04 | -0.43 | 0.08 | -0.31 | 1.930 | 0.656 | 57.84 | 14.1 |
| 8.8 | 2.39 | 2.68 | 2.66 | 0.09 | -0.12 | 0.06 | 4.28 | 2.30 | 1.97 | -0.70 | -0.06 | -0.35 | 1.791 | 0.796 | 71.01 | 15.0 |
| 8.9 | 1.51 | 2.44 | 2.52 | 0.37 | -0.05 | 0.26 | 2.63 | 2.29 | 2.00 | -0.36 | -0.01 | -0.37 | 1.630 | 0.707 | 63.77 | 12.8 |
| 9.0 | 2.05 | 2.30 | 2.40 | 0.35 | -0.09 | 0.36 | 2.08 | 2.12 | 1.86 | -0.16 | -0.01 | -0.17 | 1.624 | 0.622 | 56.73 | 11.0 |
| 9.1 | 2.29 | 2.30 | 2.45 | 0.26 | -0.06 | 0.30 | 2.01 | 1.98 | 1.75 | -0.01 | -0.08 | -0.06 | 1.639 | 0.584 | 53.84 | 10.4 |
| 9.2 | 2.42 | 2.33 | 2.50 | 0.16 | 0.03 | 0.30 | 2.06 | 1.94 | 1.76 | -0.02 | -0.07 | 0.00 | 1.658 | 0.578 | 53.94 | 10.5 |
| 9.3 | 2.42 | 2.33 | 2.50 | 0.17 | 0.04 | 0.24 | 2.14 | 1.92 | 1.82 | -0.02 | -0.01 | 0.09 | 1.663 | 0.589 | 55.48 | 10.6 |
| 9.4 | 2.36 | 2.32 | 2.41 | 0.15 | 0.03 | 0.17 | 2.18 | 1.91 | 1.83 | 0.00 | 0.00 | 0.09 | 1.649 | 0.598 | 56.96 | 10.6 |
| 9.5 | 2.30 | 2.33 | 2.38 | 0.14 | 0.06 | 0.13 | 2.14 | 1.88 | 1.77 | 0.01 | 0.02 | 0.12 | 1.638 | 0.589 | 56.74 | 10.3 |
| 9.6 | 2.31 | 2.34 | 2.43 | 0.13 | 0.04 | 0.07 | 2.15 | 1.92 | 1.75 | 0.03 | 0.08 | 0.12 | 1.645 | 0.589 | 57.35 | 10.4 |
| 9.7 | 2.19 | 2.28 | 2.44 | 0.12 | -0.03 | 0.03 | 2.16 | 1.95 | 1.82 | 0.05 | 0.07 | 0.09 | 1.634 | 0.605 | 59.49 | 10.5 |
| 9.8 | 2.21 | 2.23 | 2.38 | 0.08 | -0.03 | 0.02 | 2.01 | 1.90 | 1.87 | 0.07 | 0.03 | 0.05 | 1.621 | 0.595 | 59.11 | 10.3 |
| 9.9 | 2.32 | 2.25 | 2.33 | 0.05 | 0.00 | 0.03 | 2.08 | 1.87 | 1.87 | 0.07 | 0.03 | 0.05 | 1.629 | 0.596 | 59.76 | 10.3 |
| 10.0 | 2.25 | 2.27 | 2.31 | 0.00 | 0.00 | 0.01 | 2.17 | 1.89 | 1.87 | 0.05 | 0.07 | 0.05 | 1.628 | 0.608 | 61.62 | 10.5 |
| 10.1 | 2.21 | 2.26 | 2.29 | 0.02 | -0.05 | -0.02 | 2.17 | 1.92 | 1.94 | -0.01 | 0.09 | 0.03 | 1.624 | 0.618 | 63.29 | 10.6 |
| 10.2 | 2.17 | 2.26 | 2.15 | 0.07 | -0.10 | -0.01 | 2.21 | 1.94 | 1.96 | 0.01 | 0.04 | -0.01 | 1.610 | 0.633 | 65.42 | 10.7 |
| 10.3 | 2.10 | 2.22 | 2.10 | 0.06 | -0.08 | -0.01 | 2.20 | 1.99 | 1.83 | 0.06 | 0.00 | -0.01 | 1.592 | 0.630 | 65.74 | 10.5 |
| 10.4 | 2.13 | 2.17 | 2.20 | -0.01 | -0.05 | 0.00 | 2.20 | 1.96 | 1.77 | 0.09 | -0.02 | -0.04 | 1.597 | 0.619 | 65.27 | 10.4 |
| 10.5 | 2.06 | 2.20 | 2.28 | -0.08 | -0.04 | 0.01 | 2.34 | 1.96 | 1.87 | 0.03 | 0.01 | -0.07 | 1.608 | 0.640 | 68.09 | 10.9 |
| 10.6 | 1.88 | 2.21 | 2.21 | -0.05 | -0.06 | 0.08 | 2.27 | 2.01 | 2.00 | -0.07 | 0.00 | -0.07 | 1.591 | 0.658 | 70.64 | 11.0 |
| 10.7 | 1.90 | 2.18 | 2.11 | 0.04 | -0.04 | 0.09 | 2.19 | 2.07 | 2.03 | -0.06 | -0.02 | -0.03 | 1.582 | 0.663 | 71.94 | 11.0 |
| 10.8 | 1.89 | 2.17 | 2.03 | 0.04 | -0.03 | 0.10 | 2.25 | 2.10 | 2.03 | 0.00 | 0.01 | 0.00 | 1.577 | 0.674 | 73.78 | 11.1 |
| 10.9 | 1.76 | 2.15 | 1.95 | 0.01 | -0.06 | 0.09 | 2.25 | 2.21 | 2.02 | 0.01 | 0.03 | 0.00 | 1.560 | 0.692 | 76.50 | 11.3 |
| 11.0 | 1.73 | 2.05 | 1.89 | -0.02 | -0.10 | 0.10 | 2.15 | 2.30 | 1.95 | -0.01 | 0.00 | 0.04 | 1.540 | 0.693 | 77.27 | 11.2 |
| 11.1 | 1.74 | 1.90 | 1.92 | -0.03 | -0.09 | 0.06 | 2.14 | 2.35 | 1.90 | -0.04 | -0.06 | 0.06 | 1.530 | 0.697 | 78.44 | 11.1 |
| 11.2 | 1.72 | 1.74 | 1.94 | -0.01 | -0.05 | 0.05 | 2.11 | 2.28 | 1.96 | -0.07 | -0.06 | 0.04 | 1.514 | 0.698 | 79.27 | 11.1 |
| 11.3 | 1.77 | 1.75 | 1.90 | 0.00 | -0.07 | 0.05 | 2.11 | 2.21 | 1.99 | -0.09 | -0.06 | 0.05 | 1.513 | 0.695 | 79.58 | 11.0 |
| 11.4 | 1.79 | 1.68 | 1.86 | 0.05 | -0.05 | 0.05 | 2.21 | 2.28 | 2.03 | -0.10 | -0.12 | 0.05 | 1.514 | 0.717 | 82.79 | 11.4 |
| 11.5 | 1.69 | 1.52 | 1.78 | 0.07 | 0.03 | 0.03 | 2.33 | 2.24 | 2.04 | -0.08 | -0.12 | 0.08 | 1.487 | 0.740 | 86.20 | 11.7 |
| 11.6 | 1.54 | 1.45 | 1.74 | 0.07 | 0.06 | -0.01 | 2.33 | 2.12 | 2.02 | -0.08 | -0.05 | 0.05 | 1.457 | 0.739 | 86.88 | 11.5 |
| 11.7 | 1.44 | 1.45 | 1.70 | 0.12 | 0.02 | 0.00 | 2.31 | 2.04 | 2.03 | -0.08 | -0.03 | 0.02 | 1.439 | 0.738 | 87.49 | 11.4 |
| 12.0 | 1.31 | 1.55 | 1.54 | 0.09 | 0.03 | 0.06 | 2.01 | 1.91 | 1.91 | 0.06 | -0.02 | 0.01 | 1.398 | 0.696 | 84.64 | 10.3 |
| 12.5 | 1.22 | 1.45 | 1.39 | 0.02 | -0.09 | 0.06 | 1.84 | 1.80 | 1.82 | -0.01 | 0.05 | 0.02 | 1.346 | 0.676 | 85.61 | 9.7 |
| 13.0 | 1.30 | 1.40 | 1.38 | 0.10 | -0.02 | -0.07 | 1.70 | 1.89 | 1.81 | 0.02 | -0.02 | 0.01 | 1.344 | 0.669 | 88.20 | 9.5 |
| 13.5 | 1.39 | 1.32 | 1.39 | 0.09 | -0.01 | 0.02 | 1.86 | 1.85 | 1.82 | 0.01 | -0.06 | 0.01 | 1.353 | 0.682 | 93.34 | 9.8 |
| 14.0 | 1.15 | 1.15 | 0.99 | 0.06 | 0.07 | 0.00 | 1.92 | 2.01 | 1.89 | 0.11 | -0.05 | 0.00 | 1.289 | 0.752 | 106.76 | 11.2 |
| 14.5 | 1.11 | 1.01 | 1.07 | -0.01 | 0.08 | 0.03 | 1.80 | 1.79 | 1.50 | 0.07 | 0.02 | 0.00 | 1.238 | 0.685 | 100.62 | 9.6 |
| 15.0 | 0.87 | 0.98 | 1.06 | 0.07 | 0.02 | -0.06 | 1.75 | 1.75 | 1.62 | 0.07 | 0.03 | -0.01 | 1.211 | 0.705 | 107.20 | 10.1 |
| 15.5 | 0.70 | 0.83 | 1.06 | -0.05 | -0.03 | -0.04 | 1.83 | 1.73 | 1.60 | 0.11 | 0.01 | 0.01 | 1.180 | 0.728 | 114.35 | 10.7 |
| 16.0 | 0.56 | 0.86 | 1.28 | 0.00 | -0.03 | -0.13 | 1.62 | 1.68 | 1.78 | 0.03 | 0.02 | -0.01 | 1.186 | 0.713 | 115.68 | 10.7 |
| 16.5 | 0.40 | 0.20 | 0.12 | -0.15 | -0.03 | -0.06 | 1.74 | 1.99 | 2.36 | 0.07 | 0.10 | -0.06 | 1.067 | 0.950 | 158.79 | 17.4 |
| 17.0 | 0.41 | 0.37 | 0.41 | -0.03 | -0.04 | 0.03 | 1.30 | 1.49 | 1.42 | 0.07 | -0.01 | 0.01 | 0.963 | 0.728 | 125.40 | 12.1 |
| 17.5 | 0.45 | 0.36 | 0.38 | -0.05 | -0.02 | -0.03 | 1.19 | 1.38 | 1.19 | 0.06 | -0.01 | 0.06 | 0.925 | 0.677 | 120.16 | 11.1 |
| 18.0 | 0.38 | 0.33 | 0.52 | -0.08 | -0.01 | -0.10 | 1.10 | 1.14 | 1.08 | 0.00 | -0.03 | 0.04 | 0.892 | 0.621 | 113.22 | 10.2 |
| 18.5 | 0.43 | 0.43 | 0.55 | -0.06 | -0.02 | -0.05 | 0.96 | 1.10 | 1.03 | 0.03 | 0.02 | -0.02 | 0.895 | 0.574 | 107.69 | 8.8 |
| 19.0 | 0.53 | 0.43 | 0.47 | -0.10 | 0.00 | -0.07 | 0.94 | 1.07 | 1.03 | 0.00 | -0.01 | -0.04 | 0.894 | 0.567 | 109.16 | 8.6 |
| 19.5 | 0.56 | 0.38 | 0.55 | -0.08 | 0.01 | -0.03 | 0.94 | 1.08 | 0.95 | -0.03 | -0.02 | -0.05 | 0.895 | 0.551 | 108.85 | 8.1 |
| 20.0 | 0.57 | 0.39 | 0.52 | -0.04 | 0.00 | 0.03 | 0.99 | 0.98 | 0.98 | -0.10 | -0.02 | -0.10 | 0.893 | 0.550 | 111.55 | 8.1 |
| 20.5 | 0.46 | 0.31 | 0.49 | -0.01 | -0.02 | 0.06 | 0.97 | 0.91 | 0.92 | -0.04 | 0.00 | -0.06 | 0.849 | 0.550 | 114.21 | 8.8 |
| 21.0 | 0.40 | 0.33 | 0.39 | 0.00 | -0.01 | 0.05 | 0.89 | 0.76 | 0.81 | -0.05 | -0.03 | -0.02 | 0.798 | 0.513 | 109.23 | 8.8 |
| 21.5 | 0.40 | 0.39 | 0.42 | 0.03 | 0.01 | 0.06 | 0.76 | 0.65 | 0.74 | -0.01 | 0.01 | 0.01 | 0.784 | 0.459 | 100.00 | 7.6 |
| 22.0 | 0.41 | 0.41 | 0.48 | -0.01 | -0.02 | 0.03 | 0.69 | 0.61 | 0.63 | 0.00 | 0.00 | 0.02 | 0.778 | 0.412 | 91.92 | 6.6 |
| 22.5 | 0.49 | 0.48 | 0.51 | 0.01 | 0.00 | 0.02 | 0.60 | 0.57 | 0.59 | 0.00 | 0.02 | 0.01 | 0.794 | 0.369 | 84.26 | 5.3 |
| 23.0 | 0.47 | 0.49 | 0.54 | -0.03 | 0.00 | 0.01 | 0.58 | 0.57 | 0.58 | -0.01 | 0.01 | 0.01 | 0.796 | 0.362 | 84.33 | 5.2 |
| 23.5 | 0.53 | 0.54 | 0.62 | -0.01 | 0.00 | 0.01 | 0.54 | 0.51 | 0.52 | -0.02 | -0.01 | 0.01 | 0.814 | 0.319 | 76.02 | 4.1 |

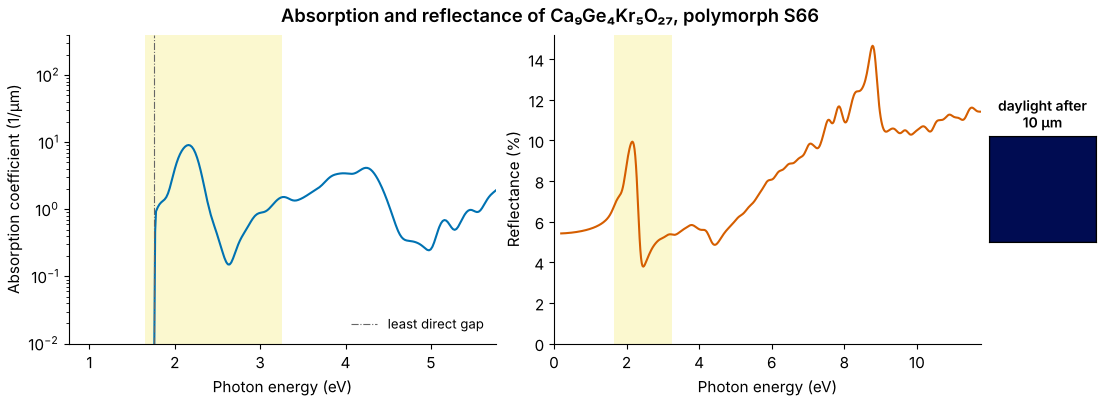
The absorption coefficient of the mean permittivity (left), and the reflectance face on as a mean over polarisations, smoothed by 0.05 eV (middle), moved up by 0.93 eV to HSE06's gap. Yellow marks the visible range. The square is the colour of daylight after 10 µm of the crystal, with no loss to reflection.

Daylight that has passed 10 µm of the crystal has the CIELAB coordinates L* 6, a* 24, b* -45, which is dark blue. With no shift it has L* 2, a* 14, b* 4, which is black. Daylight and the eye are the CIE's standards, D65 and the observer of 1931.

These are the most prominent peaks of the mean ε₂ between bands below 12 eV, after smoothing by 0.1 eV. The shares are those of the transitions within 0.25 eV of each, by the shells on which they start and end.

| Energy (eV) | ε₂ | Largest shares |
| --- | --- | --- |
| 2.12 | 1.02 | O p → O p 93% |
| 4.16 | 0.28 | O p → O p 86% |
| 8.78 | 2.56 | O p → Ca d 42% and O p → O p 32% |

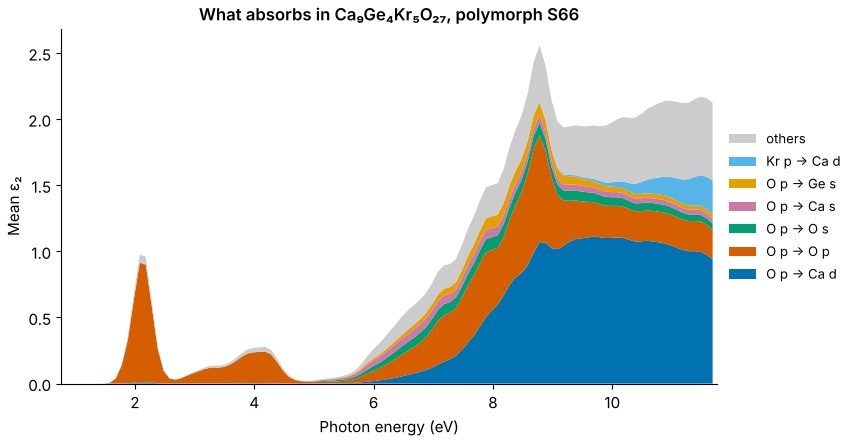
The mean ε₂, moved up by 0.93 eV to HSE06's gap, smoothed by 0.1 eV and split by the shells on which its transitions start and end. The shares are those at the coarser mesh's points, by the states' weights in the atoms' spheres.

#### Energy loss and films

A fast electron loses energy in proportion to −Im(1/ε), which peaks at a plasmon, where ε₁ passes through zero. A peak at which ε₁ stays far from zero comes from transitions between bands, and the main plasmon can lie above the range shown. Local fields, which are left out, move such peaks, and transitions above 30 eV count here only by their static part.

A free-standing film of thickness d passes the share |(1 − r²) e^(iδ) / (1 − r² e^(2iδ))|² of the light, with r = (√ε − 1)/(√ε + 1) and δ = 2π √ε d/λ. The table gives it in %, for the mean permittivity.

| Wavelength (nm) | 50 nm | 200 nm | 1000 nm |
| --- | --- | --- | --- |
| 193 | 61.8 | 15.8 | 0.0 |
| 248 | 82.0 | 79.1 | 65.2 |
| 355 | 75.2 | 69.4 | 21.0 |
| 405 | 78.9 | 69.3 | 36.6 |
| 486 | 88.0 | 87.7 | 73.1 |
| 589 | 53.2 | 17.1 | 0.0 |
| 656 | 76.2 | 70.2 | 19.4 |
| 1064 | 94.7 | 81.4 | 98.8 |
| 1550 | 97.5 | 81.1 | 98.2 |
| 2500 | 99.0 | 88.6 | 86.8 |

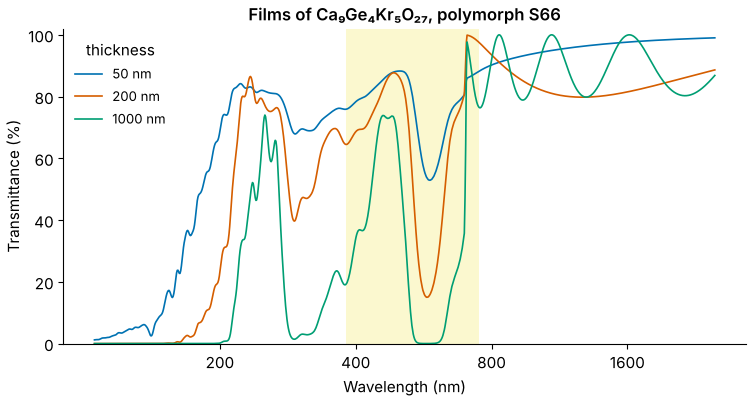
The transmittance of free-standing films of fine grains, with their interference fringes, moved up by 0.93 eV to HSE06's gap. Yellow marks the visible range.

#### Refractive index

Under the gap the principal indices are the roots of the tensor's eigenvalues, and the birefringence is the greatest less the least. The lattice's part, which lowers the index in the infrared, is left out.

| Wavelength (nm) | Least | Middle | Greatest | Mean | Birefringence |
| --- | --- | --- | --- | --- | --- |
| 1064 | 1.557 | 1.590 | 1.744 | 1.630 | 0.186 |
| 1550 | 1.552 | 1.582 | 1.712 | 1.615 | 0.159 |
| 2500 | 1.550 | 1.579 | 1.698 | 1.609 | 0.149 |
| 5000 | 1.549 | 1.577 | 1.693 | 1.606 | 0.144 |

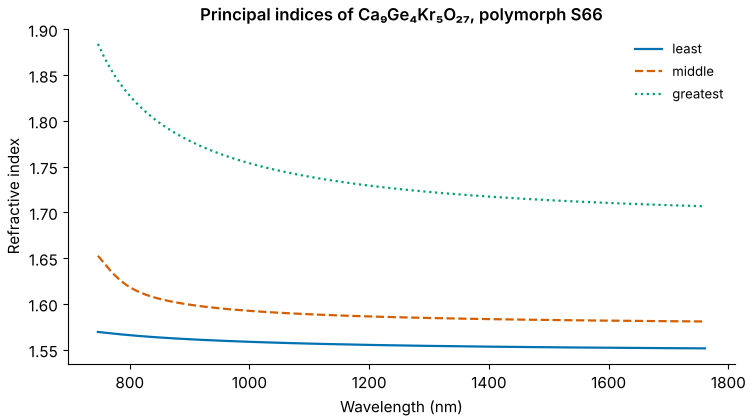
The three principal refractive indices where the crystal doesn't absorb by direct transitions, moved up by 0.93 eV to HSE06's gap. The lattice's part is left out.

Up to 1.32 eV the mean permittivity fits Sellmeier's form n² = 2.3603 + 0.2213 λ²/(λ² − 0.30826), with λ in µm, and misses by 1.3e-04 as a root mean square. From it come the group index, n − λ dn/dλ, and the dispersion of the group velocity, λ³/(2πc²) d²n/dλ². The lattice's part, which turns the dispersion negative in the infrared, is left out.

| Wavelength (nm) | Index | Group index | Dispersion (fs²/mm) |
| --- | --- | --- | --- |
| 1064 | 1.632 | 1.702 | 585 |
| 1550 | 1.617 | 1.640 | 227 |
| 2500 | 1.610 | 1.618 | 106 |

#### As a solar absorber

A film of thickness d with a mirror behind it absorbs the share 1 − exp(−2αd) of each energy in the standard spectrum AM1.5G (ASTM G173, 1000 W/m²), which gives its short-circuit current J. Its dark current is taken as the emission of a perfect absorber with its gap of 1.3633 eV, without spin–orbit coupling, at 300 K: J₀ = 2πq (kT)³ (x² + 2x + 2) exp(−x)/(h³c²) = 9.89e-18 mA/cm², with q the electron's charge and x the gap over kT. So a weak edge lowers the current, and isn't allowed to raise the open-circuit voltage, V = kT ln(J/J₀ + 1)/q. The efficiency is the greatest power on the diode's curve, J × V × the fill factor, over the sunlight's. All the sunlight above the gap would give 34.2 mA/cm² and 33.6%, which is Shockley and Queisser's limit. Defects, reflection and transport are left out.

| Thickness (nm) | J (mA/cm²) | Share of the light above the gap (%) | V (V) | Fill factor | Efficiency (%) |
| --- | --- | --- | --- | --- | --- |
| 50 | 4.50 | 13 | 1.051 | 0.887 | 4.2 |
| 100 | 7.27 | 21 | 1.064 | 0.888 | 6.9 |
| 200 | 10.51 | 31 | 1.073 | 0.888 | 10.0 |
| 500 | 14.70 | 43 | 1.082 | 0.889 | 14.1 |
| 1000 | 17.35 | 51 | 1.086 | 0.889 | 16.8 |
| 2000 | 19.12 | 56 | 1.089 | 0.890 | 18.5 |
| 5000 | 20.34 | 59 | 1.090 | 0.890 | 19.7 |

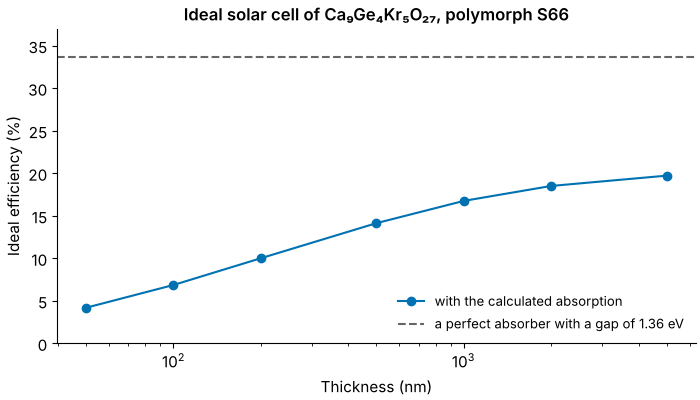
An ideal solar cell's efficiency against the film's thickness, with two passes of the light and a perfect absorber's dark current.

#### Error bars

Each value was found again from the coarser mesh's spectrum, and its error bar is the size of the change. That covers the sampling of the Brillouin zone alone, and not along a₃, where both meshes have the same count. The last column has each value with r²SCAN+rVV10's own gap, and so shows how much it hangs on the functional. Neither covers excitons, local fields or the lattice's motion.

|  | Finer mesh | Coarser mesh | ± | Shifted by 1.44 eV | With no shift |
| --- | --- | --- | --- | --- | --- |
| Mean electronic permittivity after the shift | 2.582 | 2.584 | 0.002 | 2.492 | 2.826 |
| Least principal permittivity | 2.398 | 2.397 | 0.000 | 2.334 | 2.538 |
| Greatest principal permittivity | 2.860 | 2.865 | 0.005 | 2.723 | 3.285 |
| Mean index at 1064 nm | 1.6302 | 1.6312 | 0.0010 | 1.5912 | – |
| Birefringence at 1064 nm without local fields | 0.1863 | 0.1888 | 0.0025 | 0.1424 | – |
| Energy at which absorption first reaches 1 per µm (eV) | 1.790 | 1.793 | 0.003 | 2.279 | 1.004 |
| Absorption 0.5 eV above the least direct gap (1/µm) | 5.96 | 7.15 | 1.19 | 7.40 | 3.40 |
| Absorption 1 eV above the least direct gap (1/µm) | 0.34 | 0.36 | 0.02 | 0.40 | 0.22 |
| Ideal solar efficiency of a 500 nm film (%) | 14.13 | 14.30 | 0.17 | 10.70 | 4.66 |
| Ideal solar efficiency of a 2 µm film (%) | 18.51 | 18.55 | 0.04 | 12.90 | 7.29 |
| Solar limit of a perfect absorber with the same gap (%) | 33.63 | 33.63 | 0.00 | 25.49 | 11.26 |
| Reflectance at 589 nm (%) | 9.82 | 8.54 | 1.28 | 6.26 | 5.64 |

#### Limits

HSE06's gap rests on a 3×2×1 mesh alone and has no error bar, because on the other mesh its spins ended in another state.

The least gap is 0.40 eV under the least direct one, and absorption between the two, which needs a phonon, a turned spin or both, is left out.

The shift rests on HSE06. Another hybrid can give another gap, which the error bars don't cover.

Local fields differ between the axes, so they can change the birefringence by far more than its error bar here. A self-consistent response to a field includes them, and this spectrum doesn't.

Gaussians at a few k-points give the absorption just above the edge as separate bumps, and what they spill under the least direct gap is cut from ε₂ but kept in ε₁. So the onset and any thin film's efficiency are rough.

Transitions within an open shell (d–d or f–f), which are weak but can set a crystal's colour, aren't described by independent electrons. Nor are the multiplets and the pull of a hole left in such a shell, so an edge that starts on one is rough.

HSE06's gap may not have fully settled, since a run with more cycles gives a slightly different one. The error bars don't cover that.



Further known sources of error: the limited number of empty bands.

## Thermoelectric transport in Ca9Ge4Kr5O27 (S66)

The bands are VASP's, in r²SCAN, with a Hubbard U where the polymorph has one.

The values are those of state S66, which stands for the polymorph. The bands, and any rates of scattering, are those of the calculation of the carriers.

### From the bands alone

The Seebeck coefficient S is the mean entropy that a carrier takes with it, over its charge. It depends on how the time between collisions changes with energy, and not on its size, so with few carriers, all of one kind, the bands nearly settle it. Rigid bands are filled to each doping. Two simple models show how much it hangs on the scattering: one time for all carriers, and a rate in proportion to the density of states, as sound waves give. σ/τ is the conductivity for each second of that one time. A mean S is tr(σS)/tr σ, in which each direction counts by its conductivity, so off-diagonal terms can put it outside the three entries shown. The second model's rate can turn the sign of S, which is that model's doing and no prediction. Where heat excites about as many carriers as the doping gives, electrons and holes cancel in S, which then hangs on the gap and on the ratio of their times.

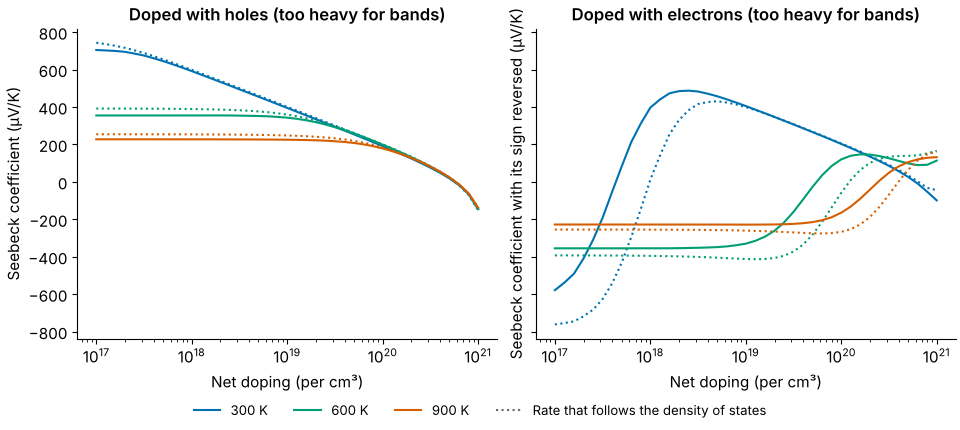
The Seebeck coefficient of Ca9Ge4Kr5O27 (S66) from its bands alone, for grains side by side. Solid lines give every carrier the same time between collisions, and dotted ones a rate of scattering in proportion to the density of states. Where the carriers are too heavy for bands, the values are only formal.

With holes, which are too heavy for band transport, so that these are formal values, BoltzTraP2's sums give the following, with S in μV/K:

| T (K) | Net doping per cm³ | Fermi level into the band (eV) | S xx | S yy | S zz | Mean S | Mean S in the second model | σ/τ (S/(m s)) |
| --- | --- | --- | --- | --- | --- | --- | --- | --- |
| 300 | 10¹⁷ | −0.189 | +710 | +652 | +49 | +705 | +743 | 3.01×10¹⁴ |
| 300 | 3×10¹⁷ | −0.171 | +682 | +629 | +406 | +678 | +692 | 5.91×10¹⁴ |
| 300 | 10¹⁸ | −0.142 | +596 | +544 | +521 | +592 | +599 | 1.78×10¹⁵ |
| 300 | 3×10¹⁸ | −0.114 | +503 | +452 | +455 | +499 | +505 | 5.29×10¹⁵ |
| 300 | 10¹⁹ | −0.083 | +399 | +347 | +354 | +395 | +401 | 1.75×10¹⁶ |
| 300 | 3×10¹⁹ | −0.053 | +303 | +251 | +259 | +299 | +305 | 5.19×10¹⁶ |
| 300 | 10²⁰ | −0.018 | +194 | +143 | +153 | +191 | +198 | 1.64×10¹⁷ |
| 300 | 3×10²⁰ | +0.023 | +84 | +38 | +53 | +82 | +87 | 4.12×10¹⁷ |
| 300 | 10²¹ | +0.123 | −145 | −118 | −98 | −144 | −152 | 2.55×10¹⁷ |
| 600 | 10¹⁷ | −0.195 | +358 | +314 | −135 | +355 | +392 | 1.15×10¹⁶ |
| 600 | 3×10¹⁷ | −0.195 | +358 | +315 | −133 | +355 | +391 | 1.16×10¹⁶ |
| 600 | 10¹⁸ | −0.193 | +358 | +316 | −123 | +355 | +389 | 1.20×10¹⁶ |
| 600 | 3×10¹⁸ | −0.188 | +357 | +317 | −93 | +354 | +383 | 1.31×10¹⁶ |
| 600 | 10¹⁹ | −0.171 | +345 | +312 | +10 | +343 | +360 | 1.77×10¹⁶ |
| 600 | 3×10¹⁹ | −0.133 | +297 | +269 | +164 | +296 | +301 | 3.49×10¹⁶ |
| 600 | 10²⁰ | −0.070 | +200 | +175 | +171 | +199 | +201 | 1.00×10¹⁷ |
| 600 | 3×10²⁰ | +0.001 | +89 | +68 | +79 | +88 | +90 | 2.44×10¹⁷ |
| 600 | 10²¹ | +0.158 | −146 | −144 | −129 | −146 | −147 | 1.62×10¹⁷ |
| 900 | 10¹⁷ | −0.190 | +229 | +200 | −99 | +228 | +254 | 3.73×10¹⁶ |
| 900 | 3×10¹⁷ | −0.190 | +229 | +200 | −99 | +228 | +254 | 3.74×10¹⁶ |
| 900 | 10¹⁸ | −0.189 | +229 | +200 | −98 | +227 | +254 | 3.76×10¹⁶ |
| 900 | 3×10¹⁸ | −0.187 | +229 | +200 | −95 | +227 | +253 | 3.83×10¹⁶ |
| 900 | 10¹⁹ | −0.182 | +227 | +200 | −83 | +225 | +248 | 4.06×10¹⁶ |
| 900 | 3×10¹⁹ | −0.165 | +219 | +195 | −48 | +218 | +234 | 4.83×10¹⁶ |
| 900 | 10²⁰ | −0.114 | +180 | +162 | +45 | +179 | +184 | 8.12×10¹⁶ |
| 900 | 3×10²⁰ | −0.023 | +88 | +74 | +59 | +87 | +88 | 1.71×10¹⁷ |
| 900 | 10²¹ | +0.197 | −138 | −144 | −129 | −138 | −139 | 1.16×10¹⁷ |

With four different tenths of the k-points left out of the fit, the mean S at 300 K and 10¹⁹ holes per cm³ is +395.0, +395.0, +395.1 and +395.1.

With electrons, which are too heavy for band transport, so that these are formal values, BoltzTraP2's sums give the following, with S in μV/K:

| T (K) | Net doping per cm³ | Fermi level into the band (eV) | S xx | S yy | S zz | Mean S | Mean S in the second model | σ/τ (S/(m s)) |
| --- | --- | --- | --- | --- | --- | --- | --- | --- |
| 300 | 10¹⁷ | −0.215 | +587 | +503 | −494 | +579 | +761 | 1.38×10¹⁴ |
| 300 | 3×10¹⁷ | −0.197 | +233 | +133 | −624 | +222 | +644 | 1.00×10¹⁴ |
| 300 | 10¹⁸ | −0.168 | −393 | −419 | −596 | −397 | −11 | 1.45×10¹⁴ |
| 300 | 3×10¹⁸ | −0.140 | −485 | −473 | −510 | −484 | −408 | 3.81×10¹⁴ |
| 300 | 10¹⁹ | −0.109 | −407 | −389 | −407 | −405 | −400 | 1.24×10¹⁵ |
| 300 | 3×10¹⁹ | −0.080 | −313 | −295 | −311 | −311 | −313 | 3.65×10¹⁵ |
| 300 | 10²⁰ | −0.047 | −205 | −186 | −202 | −203 | −205 | 1.14×10¹⁶ |
| 300 | 3×10²⁰ | −0.013 | −93 | −75 | −91 | −91 | −96 | 2.75×10¹⁶ |
| 300 | 10²¹ | +0.059 | +97 | +118 | +134 | +99 | +44 | 2.01×10¹⁶ |
| 600 | 10¹⁷ | −0.232 | +358 | +314 | −138 | +355 | +393 | 1.14×10¹⁶ |
| 600 | 3×10¹⁷ | −0.232 | +358 | +314 | −141 | +355 | +393 | 1.13×10¹⁶ |
| 600 | 10¹⁸ | −0.230 | +358 | +313 | −149 | +355 | +395 | 1.10×10¹⁶ |
| 600 | 3×10¹⁸ | −0.225 | +356 | +307 | −175 | +352 | +400 | 1.01×10¹⁶ |
| 600 | 10¹⁹ | −0.208 | +334 | +272 | −237 | +330 | +412 | 7.76×10¹⁵ |
| 600 | 3×10¹⁹ | −0.170 | +180 | +93 | −274 | +173 | +378 | 5.41×10¹⁵ |
| 600 | 10²⁰ | −0.109 | −119 | −141 | −207 | −120 | +58 | 7.21×10¹⁵ |
| 600 | 3×10²⁰ | −0.043 | −131 | −118 | −104 | −129 | −133 | 1.60×10¹⁶ |
| 600 | 10²¹ | +0.077 | −114 | −100 | +37 | −114 | −166 | 3.27×10¹⁶ |
| 900 | 10¹⁷ | −0.238 | +229 | +200 | −100 | +228 | +255 | 3.73×10¹⁶ |
| 900 | 3×10¹⁷ | −0.238 | +230 | +200 | −100 | +228 | +255 | 3.72×10¹⁶ |
| 900 | 10¹⁸ | −0.237 | +230 | +200 | −101 | +228 | +255 | 3.70×10¹⁶ |
| 900 | 3×10¹⁸ | −0.236 | +230 | +199 | −105 | +228 | +256 | 3.64×10¹⁶ |
| 900 | 10¹⁹ | −0.230 | +230 | +198 | −115 | +228 | +260 | 3.43×10¹⁶ |
| 900 | 3×10¹⁹ | −0.213 | +227 | +189 | −140 | +225 | +269 | 2.93×10¹⁶ |
| 900 | 10²⁰ | −0.164 | +168 | +114 | −168 | +164 | +267 | 2.01×10¹⁶ |
| 900 | 3×10²⁰ | −0.079 | −39 | −59 | −119 | −40 | +83 | 1.89×10¹⁶ |
| 900 | 10²¹ | +0.068 | −134 | −101 | −22 | −132 | −162 | 4.16×10¹⁶ |

With four different tenths of the k-points left out of the fit, the mean S at 300 K and 10¹⁹ electrons per cm³ is −405.3, −405.3, −405.3 and −405.3.

### Limits

The error bar on a Seebeck coefficient from the bands alone is its largest change when a tenth of the k-points is left out of the fit. That covers the sampling alone, and not the functional or the model. Heat excites so many carriers across this gap that a net doping of 10¹⁷ means 1.7×10¹⁷ holes or 1.7×10¹⁷ electrons per cm³ at 300 K, and the masses are for those. No Hubbard term is added. The moments were started parallel, which needn't be the lowest order, with a net 8 μB. The cell ended with 6.0 μB, so some have changed size or turned. That state is kept at every temperature. That parts the two spins' edges by 678 meV for holes and 195 meV for electrons. Once heat disorders the moments both spins would count alike, which can double a band's effective density of states and add up to (k/e) ln 2 to the size of its Seebeck coefficient. Any open shell's filling is the one in which the run settled, and wasn't compared with others. No power factor is given. Moments that heat has disordered would scatter the carriers and change their bands, which this calculation leaves out. The holes are so heavy that they may hop, and the Seebeck coefficient of a band then doesn't apply. The electrons are so heavy that they may hop, and the Seebeck coefficient of a band then doesn't apply. The bands are taken as rigid, and as they are at 0 K. Whether the crystal can be doped so far, or survives these temperatures, isn't decided here.
